# Simulated properties of Cr2SnCl10, polymorph S5

The nominal charges in Cr2SnCl10 are Cr +3, Sn +4 and Cl -1. A structure search gave the polymorphs and their orderings their names. “The learned potential” is the interatomic potential of that search. Our DFT code, like VASP, is a plane-wave DFT code. r²SCAN+EpsX is a hybrid whose share of exact exchange is set by the crystal's calculated ε∞. These logs supplement a report on the compound, whose other calculations supply the inputs that aren't derived here.

S5, an ordered state, as relaxed in r²SCAN+rVV10 with no U, in fractional coordinates:
P21; a 11.845, b 10.284, c 11.880, α 90.0, β 90.4, γ 90.0
Cr 2a 0.502 0.750 0.374
Cr 2a 0.500 0.916 0.125
Cr 2a 0.502 0.749 0.874
Cr 2a 0.502 0.916 0.625
Sn 2a 0.953 0.938 0.458
Sn 2a 0.954 0.562 0.962
Cl 2a 0.113 0.465 0.362
Cl 2a 0.896 0.111 0.348
Cl 2a 0.389 0.583 0.800
Cl 2a 0.614 0.582 0.950
Cl 2a 0.388 0.906 0.286
Cl 2a 0.615 0.760 0.213
Cl 2a 0.613 0.907 0.964
Cl 2a 0.388 0.759 0.035
Cl 2a 0.854 0.425 0.538
Cl 2a 0.115 0.245 0.615
Cl 2a 0.146 0.580 0.981
Cl 2a 0.385 0.408 0.536
Cl 2a 0.888 0.752 0.883
Cl 2a 0.911 0.387 0.849
Cl 2a 0.388 0.585 0.299
Cl 2a 0.613 0.582 0.448
Cl 2a 0.388 0.905 0.785
Cl 2a 0.616 0.760 0.714
Cl 2a 0.390 0.758 0.536
Cl 2a 0.874 0.532 0.136
Cr has 6 Cl at 2.34–2.35 Å; Sn has 4 Cl at 2.29–2.31 Å.
By those neighbours, the Cr polyhedra share edges with one another and form sheets; no two Sn share an anion. All the bonds between cations and anions together form isolated groups and sheets.

A calculation below may use another cell or other axes, or relax the structure again.

## Magnetism of Cr2SnCl10, polymorph S5

These runs look for the magnetic ground state. They fix a Hubbard U, try several fillings of the open shells, and go on to compare spin orders where there are any to compare.

Starting structure, polymorph S5, as r²SCAN+rVV10 relaxed it
atoms  volume (Å³ an atom)
52     27.830

Our DFT code, linear response in r²SCAN+U, polymorph S5, in a first state, with U in = Cr 4.0 eV, cell repeated 1×1×1
Crystal: 52 atoms, lattice volume = 1447.181 Å³
Cr (atom 40 and its equivalents): n₀ = 4.3870, χ₀ = -0.2868 eV⁻¹, χ = -0.1423 eV⁻¹, U = 3.543 eV
Cr (atom 41 and its equivalents): n₀ = 4.3887, χ₀ = -0.2868 eV⁻¹, χ = -0.1423 eV⁻¹, U = 3.543 eV
Cr (atom 44 and its equivalents): n₀ = 4.3872, χ₀ = -0.2870 eV⁻¹, χ = -0.1423 eV⁻¹, U = 3.544 eV
Cr (atom 45 and its equivalents): n₀ = 4.3863, χ₀ = -0.2869 eV⁻¹, χ = -0.1423 eV⁻¹, U = 3.543 eV

Our DFT code, linear response in r²SCAN+U, polymorph S5, in the lowest state of the search below, with U in = Cr 3.54 eV, cell repeated 1×1×1
Crystal: 52 atoms, lattice volume = 1447.181 Å³
Cr (atom 40 and its equivalents): n₀ = 4.3994, χ₀ = -0.2910 eV⁻¹, χ = -0.1436 eV⁻¹, U = 3.530 eV
Cr (atom 41 and its equivalents): n₀ = 4.4011, χ₀ = -0.2910 eV⁻¹, χ = -0.1436 eV⁻¹, U = 3.529 eV
Cr (atom 44 and its equivalents): n₀ = 4.3996, χ₀ = -0.2912 eV⁻¹, χ = -0.1436 eV⁻¹, U = 3.530 eV
Cr (atom 45 and its equivalents): n₀ = 4.3987, χ₀ = -0.2911 eV⁻¹, χ = -0.1436 eV⁻¹, U = 3.529 eV

U by element, polymorph S5. The U used comes from the state before the last search, as the mean over that element's sites, and the last column is how far it moves when recalculated in that search's lowest state
element  U used (eV)  from             change (eV)
Cr       3.54         linear response  -0.01

Occupation-matrix control in r²SCAN+U, polymorph S5, Cr with 3 electrons: 12 of 12 starts converged, and the lowest 10 end within 1 meV an ion of each other
above lowest (eV an ion)  gap (eV)  moments (μB)
0.0000                    3.07      Cr |m| 2.83 to 2.83

Our DFT code, U-ramping in r²SCAN+U, polymorph S5 (some columns)
ramp step   1: up U = 0.0000 eV  F+E_penalty+E_count = -94627.88633001 eV  (n_scf = 20, accepted)
ramp step   2: up U = 0.2500 eV  F+E_penalty+E_count = -94626.73977011 eV  (n_scf = 11, accepted)
ramp step   3: up U = 0.5000 eV  F+E_penalty+E_count = -94625.60043563 eV  (n_scf = 11, accepted)
ramp step   4: up U = 1.0000 eV  F+E_penalty+E_count = -94623.34315741 eV  (n_scf = 12, accepted)
ramp step   5: up U = 1.5000 eV  F+E_penalty+E_count = -94621.11400094 eV  (n_scf = 12, accepted)
ramp step   6: up U = 2.2500 eV  F+E_penalty+E_count = -94617.82217042 eV  (n_scf = 13, accepted)
ramp step   7: up U = 3.0000 eV  F+E_penalty+E_count = -94614.59182720 eV  (n_scf = 12, accepted)
ramp step   8: up U = 3.5400 eV  F+E_penalty+E_count = -94612.30374508 eV  (n_scf = 12, accepted)

The routes to the ground state at that U, polymorph S5. Each is named for its start, which the run is free to leave. The fillings tried have the nominal charge's count of electrons, or one within an electron of it. Where none of them beat the state that the search began with, an element's lowest filling is that state's
route                          E (eV)        gap (eV)  moments (μB)
lowest of all                  -94612.30375  3.069     Cr +2.83,+2.83,+2.83,+2.83,+2.83,+2.83,+2.83,+2.83
each element's lowest filling  -94612.30374  3.068     Cr +2.83,+2.83,+2.83,+2.83,+2.83,+2.83,+2.83,+2.83
Our code's search              -94612.30375  3.069     Cr +2.83,+2.83,+2.83,+2.83,+2.83,+2.83,+2.83,+2.83
U-ramping                      -94612.30375  3.069     Cr +2.83,+2.83,+2.83,+2.83,+2.83,+2.83,+2.83,+2.83

Unlike fillings after relaxation of the cell and atoms in r²SCAN+U+D4, polymorph S5. The spin orders are calculated on filling 1
state      atoms  volume (Å³ an atom)  space group  E (eV)        gap (eV)  moments (μB)
filling 1  52     28.786               P2_1         -94616.83989  2.951     Cr +2.86,+2.86,+2.86,+2.86,+2.86,+2.86,+2.86,+2.86
filling 2  52     28.537               P2_1         -94606.7349   2.861     Cr +0.97,+0.96,+0.97,+0.96,+0.96,+0.97,+0.96,+0.97

The same in HSE06+D4, polymorph S5
state      E (eV)        gap (eV)  moments (μB)
filling 1  -94405.67566  4.033     Cr +2.79,+2.79,+2.79,+2.79,+2.78,+2.79,+2.78,+2.79
filling 2  -94396.7458   3.541     Cr +0.93,+0.93,+0.93,+0.93,+0.93,+0.94,+0.93,+0.94

The primitive cell to which the supercells and wavevectors below refer, and its spins, polymorph S5
a =  -0.0013 -10.4088  -0.0001  (Å; length 10.409)
b = -11.9759  -0.0014   0.0073  (Å; length 11.976)
c =   0.0921  -0.0002 -12.0084  (Å; length 12.009)
element  fractional position   moment (μB)
Cr       0.7499 0.4980 0.6260  +2.86
Cr       0.5839 0.4995 0.8755  +2.86
Cr       0.2499 0.5012 0.3744  +2.86
Cr       0.0839 0.4996 0.1249  +2.86
Cr       0.7507 0.4983 0.1258  +2.86
Cr       0.5834 0.4982 0.3751  +2.86
Cr       0.2507 0.5009 0.8746  +2.86
Cr       0.0834 0.5010 0.6253  +2.86

Collinear spin orders in r²SCAN+U, polymorph S5: the lowest 14 of 33, each against parallel spins in its own supercell (rows of the matrix on the primitive cell)
supercell    spins             above parallel (meV a primitive cell)  gap (eV)
100/020/001  uuuuuuuudddddddd  -0.001                                 2.96
100/020/001  dddddddduduuuuuu  21.893                                 2.96
110/020/001  dduudduuuudduudd  31.271                                 2.99
100/011/002  ddduuudduuudduuu  38.327                                 2.97
110/020/001  udddddddduuuduuu  52.088                                 2.99
100/011/002  uuuuduuuddddudud  52.803                                 2.98
100/010/001  uudduudd          62.425                                 3.04
100/010/001  uudddduu          62.760                                 3.01
100/010/001  ududdudu          63.615                                 3.01
100/010/001  uudduudu          74.771                                 3.00
110/020/001  uduuduuddudddduu  75.532                                 3.02
110/020/001  uuuududududdudud  82.920                                 3.00
100/011/002  uuuudddddddduuud  83.072                                 3.00
100/011/002  duuuddduuudduuud  84.199                                 3.00

The order that is called the lowest from here on, polymorph S5
uuuuuuuu in 100/010/001
It lies 0.001 meV a primitive cell above uuuuuuuudddddddd in 100/020/001, and is taken because a near-tie goes to the earlier supercell in a fixed list, and to parallel spins.

Heisenberg fit, E = −Σ J s·s′ over pairs of unit spins within 12.5 Å, polymorph S5: 33 orders, rms energy 92.126 meV, rms miss of an order that is left out 0.769 meV
pair   distance (Å)  pairs a cell  J (meV)         error (meV)
Cr–Cr  3.46–3.48     12            6.843           0.022
Cr–Cr  5.99–6.01     18            0.310           0.015
Cr–Cr  6.01–6.02     6             0.283           0.028
Cr–Cr  6.93–6.94     10            -0.100          0.023
Cr–Cr  6.95–6.95     2             0.027           0.060
Cr–Cr  9.16–9.18     16            not determined
Cr–Cr  9.18–9.19     8             not determined
Cr–Cr  10.39–10.40   10            not determined
Cr–Cr  10.41–10.42   14            0.006           0.011
Cr–Cr  11.98–11.98   8             -0.008          0.011
Cr–Cr  12.01–12.02   24            0.001           0.008
Cr–Cr  12.43–12.44   8             not determined
Cr–Cr  12.45–12.47   5             not determined
Cr–Cr  12.47–12.49   7             not determined
Cr–Cr  12.49–12.50   6             not determined

Our DFT code, HSE06, polymorph S5, the lowest order, run in supercell 100/020/001
Crystal: 104 atoms, lattice volume = 2993.782 Å³
Magnetization: 48.0000 μB (472.0000 up, 424.0000 down)
Absolute magnetization: 54.3329 μB (∫|ρ↑−ρ↓|, with the PAW one-centre terms)
E sigma→0 (E₀):  -188791.802834 eV

Our DFT code, HSE06, polymorph S5, a rival (uuuuuuuudddddddd in 100/020/001), run in supercell 100/020/001
Crystal: 104 atoms, lattice volume = 2993.782 Å³
Magnetization: 0.0000 μB (448.0000 up, 448.0000 down)
Absolute magnetization: 54.3334 μB (∫|ρ↑−ρ↓|, with the PAW one-centre terms)
E sigma→0 (E₀):  -188791.802840 eV

That rival above the lowest order, polymorph S5. It is the closest among the orders that fit one supercell with the lowest, kept their moments before the hybrid and differ from it in the fitted pairs' alignments. The hybrid's difference is rounded to a hundredth of a meV
functional  meV a primitive cell
r²SCAN+U    -0.001
HSE06       -0.000

Classical Monte Carlo on the fitted couplings, without anisotropy, polymorph S5. Those that aren't determined keep the damped fit's own values. The order parameter m is the root of the spins' share in their strongest wavevector, and the other columns are the largest cell's. χ is from the net moment's mean square with nothing subtracted, so in a cell with a net moment it grows with the cell
T (K)  m, 512 spins  m, 1728 spins  m, 4096 spins  C (k_B a spin)  χ (μB/T a spin)  net moment / saturation  wavevector
5.87   0.790         0.801          0.858          0.89            9.74             0.082                    0 0.5 0
7.8    0.753         0.711          0.839          1.03            4.91             0.066                    0 0.5 0
10     0.747         0.780          0.730          1.11            19.4             0.149                    0 0.5 0
12.8   0.703         0.609          0.695          1.11            4.92             0.085                    0 0.5 0
17     0.714         0.622          0.550          1.05            17.3             0.185                    0 0.5 0
21     0.623         0.604          0.570          0.97            13.2             0.179                    0 0.5 0
27.9   0.571         0.529          0.466          1.26            8.14             0.164                    0 0.375 0
37     0.505         0.397          0.332          1.41            6.69             0.171                    0 0.25 0
49.1   0.327         0.201          0.143          1.36            0.735            0.064                    0 0.25 0
60.7   0.251         0.151          0.104          1.04            0.289            0.045                    0 0.125 0
77     0.226         0.133          0.090          0.63            0.102            0.030                    0 0.375 0
99.5   0.221         0.126          0.084          0.32            0.0514           0.024                    0 0.25 0

Peaks in that Monte Carlo, polymorph S5
spins  peak of m's variance (K)  maximum of smoothed C (K)  its height (k_B a spin)
512    14.2                      42.6                       1.71
1728   17.02                     42.6                       1.41
4096   18.83                     45.7                       1.50
peak of m's variance for 8 sets of couplings drawn from the fit's errors, each cooled through half as many temperatures, 512 spins (K): 8.71, 18.66, 16.92, 20.51, 23.71, 16.64, 23.48, 10.03
their standard deviation (K): 5.59
m at the lowest temperature (1.76 K), from the smallest cell to the largest: 0.908, 0.968, 0.968
the largest cell's strongest wavevector at the 37 temperatures below the peak: 0 0.5 0 at 37
its highest m there: 0.968

The lowest order after its own relaxation in r²SCAN+U+D4, polymorph S5
state         atoms  volume (Å³ an atom)  space group  E (eV)        gap (eV)  moments (μB)
lowest order  52     28.786               P2_1         -94616.83989  2.951     Cr +2.86,+2.86,+2.86,+2.86,+2.86,+2.86,+2.86,+2.86



Our DFT code, the lowest of the runs with spin–orbit coupling, polymorph S5. Fully relativistic potentials give this energy a zero of its own.
r²SCAN+U gives a shell that isn't half full too little orbital moment, in an f shell by several times, so its orbital and total moments here are unreliable
Magnetization: |M| = 23.9941 μB,  M = (+23.9940, +0.0288, -0.0599) μB
E sigma→0 (E₀):  -94549.455601 eV
--- Hubbard shell moments (per corrected site; Tr N in electrons; μ in μ_B) ---
  shell 0 (Cr): Tr N=4.3760  μ_S=(+3.1118, +0.0037, -0.0078)  μ_L=(-0.0184, +0.0001, +0.0001)  μ=(+3.0935, +0.0038, -0.0077)
  shell 1 (Cr): Tr N=4.3773  μ_S=(+3.1113, +0.0037, -0.0078)  μ_L=(-0.0183, -0.0001, +0.0001)  μ=(+3.0929, +0.0036, -0.0077)
  shell 2 (Cr): Tr N=4.3759  μ_S=(+3.1120, +0.0037, -0.0078)  μ_L=(-0.0184, -0.0001, +0.0001)  μ=(+3.0936, +0.0036, -0.0077)
  shell 3 (Cr): Tr N=4.3773  μ_S=(+3.1114, +0.0037, -0.0078)  μ_L=(-0.0183, +0.0001, +0.0001)  μ=(+3.0930, +0.0038, -0.0077)
  shell 4 (Cr): Tr N=4.3759  μ_S=(+3.1121, +0.0037, -0.0078)  μ_L=(-0.0183, -0.0001, +0.0000)  μ=(+3.0938, +0.0036, -0.0078)
  (the other shells' lines are left out)

Our DFT code, high-frequency dielectric tensor by linear response in HSE06, polymorph S5, and the hybrid's share of exact exchange
  2.574    0.000   -0.006
  0.000    3.083   -0.000
 -0.006   -0.000    3.048
3 / trace = 3 / 8.705 = 0.345
Our DFT code warned that the k-mesh looks too coarse for this response.

On the structure relaxed in r2SCAN+EpsX+D4, polymorph S5 (52 atoms, P2_1, 28.095 Å³ an atom). The gaps are between the points of a coarse k-mesh, and so are upper limits
method and order              E (eV)        gap (eV)  net moment (μB)  moments (μB)
r2SCAN+EpsX+D4, lowest order  -94609.56733  6.267     24.0             Cr +2.78,+2.78,+2.78,+2.78,+2.78,+2.78,+2.78,+2.78
HSE06+D4, lowest order        -94405.86094  4.133     24.0             Cr +2.75,+2.75,+2.75,+2.75,+2.75,+2.75,+2.75,+2.75

The lowest order's own cell after that relaxation, and its moments over 0.3 μB, polymorph S5
a =   0.0001 -10.3285  -0.0000  (Å; length 10.329)
b = -11.9110   0.0001   0.0151  (Å; length 11.911)
c =   0.0995  -0.0000 -11.8754  (Å; length 11.876)
element  fractional position   moment (μB)
Cr       0.7504 0.4984 0.6259  +2.78
Cr       0.5841 0.4996 0.8753  +2.78
Cr       0.2505 0.5010 0.3744  +2.78
Cr       0.0841 0.4998 0.1249  +2.78
Cr       0.7510 0.4986 0.1257  +2.78
Cr       0.5836 0.4985 0.3750  +2.78
Cr       0.2510 0.5008 0.8746  +2.78
Cr       0.0836 0.5010 0.6253  +2.78

### Limits

An order is the lowest only among the collinear ones that were tried, and on the one state of the open shells that they started from. Any temperature is for classical spins with fitted couplings. For an open f shell that isn't half filled, those leave out the shell's large anisotropy, and the temperature is no prediction.

## Charges and bonding of Cr2SnCl10 in polymorph S5

It is one ordered structure, in space group P21.

Bader's analysis divides space at the surfaces across which the electron density has no gradient, so that each nucleus has a basin. The basins were found in the density of all electrons, rebuilt from the projector-augmented waves, with the weights of Yu and Trinkle in critic2. The smooth valence density was then added up in them, since a grid can't resolve the cusps at the nuclei.

The cell has 52 atoms, and these vectors in Å, which fix the axes x, y and z and all fractional coordinates: a₁ = (0.0000, -10.2837, 0.0000); a₂ = (-11.8454, 0.0000, 0.0013); a₃ = (0.0851, 0.0000, -11.8802). The density is that of r²SCAN+rVV10 in VASP at 600 eV, on a 2×2×2 mesh of k-points, and is tabulated on a grid of 150×180×180 points. A Hubbard U − J of 2.3 eV on the d shell of Cr is added, as calculated in VASP for this composition, chosen within the range tried to match HSE06's moment, and the structure is kept as it was relaxed, without a U and with the relaxation's own spins. The spins are in the lowest collinear order that was found for a cell of 52 atoms, with all parallel.

```
       N       E                     dE             d eps       ncg     rms          rms(c)
DAV:   1     0.993510183911E+04    0.99351E+04   -0.15810E+05 16976   0.536E+03
DAV:   2     0.387534061063E+04   -0.60598E+04   -0.52386E+04 15020   0.189E+03
DAV:   3     0.683580345985E+03   -0.31918E+04   -0.29865E+04 17024   0.829E+02
DAV:   4    -0.353228514243E+03   -0.10368E+04   -0.97912E+03 17752   0.560E+02
DAV:   5    -0.602347540776E+03   -0.24912E+03   -0.24110E+03 17944   0.344E+02
DAV:   6    -0.659959575920E+03   -0.57612E+02   -0.55856E+02 18112   0.178E+02    0.709E+01
DAV:   7    -0.494812603871E+03    0.16515E+03   -0.20658E+02 15680   0.146E+02    0.332E+01
DAV:   8    -0.515582447148E+03   -0.20770E+02   -0.19491E+02 18176   0.677E+01    0.300E+01
DAV:   9    -0.519448721901E+03   -0.38663E+01   -0.25279E+01 14552   0.612E+01    0.212E+01
DAV:  10    -0.520870081424E+03   -0.14214E+01   -0.19590E+01 18032   0.326E+01    0.970E+00
DAV:  11    -0.521891547287E+03   -0.10215E+01   -0.31795E+00 15128   0.242E+01    0.568E+00
DAV:  12    -0.522266309108E+03   -0.37476E+00   -0.29877E+00 18128   0.126E+01    0.423E+00
DAV:  13    -0.522180022111E+03    0.86287E-01   -0.24284E-01 15680   0.848E+00    0.216E+00
DAV:  14    -0.522179226980E+03    0.79513E-03   -0.42230E-01 17504   0.492E+00    0.141E+00
DAV:  15    -0.522176880545E+03    0.23464E-02   -0.78614E-02 17704   0.229E+00    0.100E+00
DAV:  16    -0.522167501202E+03    0.93793E-02   -0.20383E-02 15616   0.204E+00    0.423E-01
DAV:  17    -0.522164401507E+03    0.30997E-02   -0.13778E-02 18056   0.103E+00    0.212E-01
DAV:  18    -0.522163328617E+03    0.10729E-02   -0.53823E-03 17016   0.386E-01    0.162E-01
DAV:  19    -0.522161225523E+03    0.21031E-02   -0.93108E-04 14704   0.326E-01    0.134E-01
DAV:  20    -0.522159909303E+03    0.13162E-02   -0.25368E-03 15840   0.270E-01    0.953E-02
DAV:  21    -0.522159397260E+03    0.51204E-03   -0.21057E-03 15568   0.321E-01    0.719E-02
DAV:  22    -0.522159417866E+03   -0.20606E-04   -0.18438E-03 14760   0.220E-01    0.703E-02
DAV:  23    -0.522159441459E+03   -0.23593E-04   -0.23290E-04 13528   0.122E-01    0.670E-02
DAV:  24    -0.522159440528E+03    0.93080E-06   -0.15749E-05  7688   0.675E-02
   1 F= -.52215944E+03 E0= -.52215944E+03  d E =-.831505E-34  mag=    24.0006
```

This is critic2's table, with the atoms in order of atomic number. Volumes are in bohr³, each of 0.14818 Å³. The last column has the valence electrons in each basin, and the columns cp, ncp and mult, which label the sites, aren't used. Nor are Pop and Lap, the sums of the whole density and its Laplacian, which the cusps spoil.

```
* Integrated atomic properties
# Integrable properties 1 to 4
# Id   cp   ncp   Name  Z   mult     Volume            Pop             Lap          electrons
  1    1    1      Cl   17  --   2.77177259E+02  1.76537415E+01 -5.56310821E-02  7.50799967E+00
  2    2    1      Cl   17  --   2.77177259E+02  1.76537415E+01 -5.56310820E-02  7.50799967E+00
  3    3    2      Cl   17  --   2.76355245E+02  1.70809615E+01 -4.74849306E-02  7.51709217E+00
  4    4    3      Cl   17  --   1.87367154E+02  1.75776982E+01  1.81733499E-01  7.56132639E+00
  5    5    4      Cl   17  --   1.84781325E+02  1.72970366E+01  9.53470256E-02  7.57373261E+00
  6    6    5      Cl   17  --   1.90361015E+02  1.74062420E+01 -1.52504406E-01  7.56325797E+00
  7    7    6      Cl   17  --   1.98629909E+02  1.73553544E+01 -1.56937706E-01  7.56280426E+00
  8    8    7      Cl   17  --   1.84786001E+02  1.73334708E+01 -3.33395967E-03  7.56226033E+00
  9    9    8      Cl   17  --   1.88439366E+02  1.77204138E+01 -1.98868652E-01  7.56364648E+00
  10   10   9      Cl   17  --   2.63122521E+02  1.76054244E+01  2.03093782E-01  7.50890879E+00
  11   11   9      Cl   17  --   2.63122521E+02  1.76054244E+01  2.03093782E-01  7.50890879E+00
  12   12   10     Cl   17  --   2.57309693E+02  1.72640361E+01  1.62833131E-02  7.51395582E+00
  13   13   11     Cl   17  --   2.61478798E+02  1.73447275E+01  5.65898257E-01  7.50883176E+00
  14   14   4      Cl   17  --   1.84781325E+02  1.72970366E+01  9.53470257E-02  7.57373261E+00
  15   15   3      Cl   17  --   1.87367154E+02  1.75776982E+01  1.81733499E-01  7.56132639E+00
  16   16   12     Cl   17  --   1.85213198E+02  1.72221580E+01 -8.17625768E-02  7.57666531E+00
  17   17   8      Cl   17  --   1.88439366E+02  1.77204138E+01 -1.98868652E-01  7.56364648E+00
  18   18   5      Cl   17  --   1.90361015E+02  1.74062420E+01 -1.52504406E-01  7.56325797E+00
  19   19   6      Cl   17  --   1.98629909E+02  1.73553544E+01 -1.56937706E-01  7.56280426E+00
  20   20   13     Cl   17  --   2.59263910E+02  1.80779050E+01  7.04554561E-03  7.51363199E+00
  21   21   14     Cl   17  --   2.69863558E+02  1.85356713E+01 -7.23318261E-02  7.51972765E+00
  22   22   14     Cl   17  --   2.69863558E+02  1.85356713E+01 -7.23318261E-02  7.51972765E+00
  23   23   11     Cl   17  --   2.61478798E+02  1.73447275E+01  5.65898257E-01  7.50883176E+00
  24   24   15     Cl   17  --   1.98543362E+02  1.77414188E+01  2.08062285E-01  7.56031852E+00
  25   25   16     Cl   17  --   1.85251475E+02  1.71123758E+01  9.81537073E-02  7.56105632E+00
  26   26   17     Cl   17  --   1.97083468E+02  1.74833674E+01 -6.23084019E-03  7.55981247E+00
  27   27   18     Cl   17  --   1.99275864E+02  1.76131767E+01  3.82784096E-03  7.56267273E+00
  28   28   12     Cl   17  --   1.85213198E+02  1.72221580E+01 -8.17625768E-02  7.57666531E+00
  29   29   19     Cl   17  --   1.86524985E+02  1.70871456E+01 -3.23844983E-02  7.56196920E+00
  30   30   20     Cl   17  --   2.76044963E+02  1.71413704E+01 -2.16289374E-02  7.50521902E+00
  31   31   20     Cl   17  --   2.76044963E+02  1.71413704E+01 -2.16289374E-02  7.50521902E+00
  32   32   13     Cl   17  --   2.59263910E+02  1.80779050E+01  7.04554559E-03  7.51363199E+00
  33   33   2      Cl   17  --   2.76355245E+02  1.70809615E+01 -4.74849306E-02  7.51709217E+00
  34   34   16     Cl   17  --   1.85251475E+02  1.71123758E+01  9.81537073E-02  7.56105632E+00
  35   35   15     Cl   17  --   1.98543362E+02  1.77414188E+01  2.08062285E-01  7.56031852E+00
  36   36   7      Cl   17  --   1.84786001E+02  1.73334708E+01 -3.33395965E-03  7.56226033E+00
  37   37   19     Cl   17  --   1.86524985E+02  1.70871456E+01 -3.23844983E-02  7.56196920E+00
  38   38   17     Cl   17  --   1.97083468E+02  1.74833674E+01 -6.23084018E-03  7.55981247E+00
  39   39   18     Cl   17  --   1.99275864E+02  1.76131767E+01  3.82784098E-03  7.56267273E+00
  40   40   10     Cl   17  --   2.57309693E+02  1.72640361E+01  1.62833131E-02  7.51395582E+00
  41   41   21     Cr   24  --   5.99793638E+01  2.11752655E+01 -3.72839312E-03  1.23085380E+01
  42   42   22     Cr   24  --   5.99302675E+01  2.14801549E+01 -3.19345171E-02  1.23093116E+01
  43   43   21     Cr   24  --   5.99793638E+01  2.11752655E+01 -3.72839312E-03  1.23085380E+01
  44   44   22     Cr   24  --   5.99302675E+01  2.14801549E+01 -3.19345171E-02  1.23093116E+01
  45   45   23     Cr   24  --   5.99804695E+01  2.12971207E+01  1.77506306E-02  1.23087632E+01
  46   46   24     Cr   24  --   6.00016125E+01  2.11185133E+01 -6.36927601E-03  1.23084633E+01
  47   47   23     Cr   24  --   5.99804695E+01  2.12971207E+01  1.77506306E-02  1.23087632E+01
  48   48   24     Cr   24  --   6.00016125E+01  2.11185133E+01 -6.36927601E-03  1.23084633E+01
  49   49   25     Sn   50  --   1.08097941E+02  4.58269274E+01 -3.43711937E-02  1.19501355E+01
  50   50   26     Sn   50  --   1.08168111E+02  4.61793559E+01 -4.91693092E-01  1.19498977E+01
  51   51   26     Sn   50  --   1.08168111E+02  4.61793559E+01 -4.91693092E-01  1.19498977E+01
  52   52   25     Sn   50  --   1.08097941E+02  4.58269274E+01 -3.43711937E-02  1.19501355E+01
------------------------------------------------------------------------------------------------
  Sum                            9.76606167E+03  1.05346207E+03 -3.51088394E-11  4.47999998E+02
```

critic2 took 15.2 s, reading the grids included, with 16 threads (AMD EPYC).

The basins hold 448.000 of the cell's 448 valence electrons, and fill 1447.18 of its 1447.18 Å³. An atom's charge is the valence count that the calculation gives it, less the electrons N in its basin. Its radius is that of a sphere of the basin's volume.

The moments are sums of VASP's spin density in soft-edged spheres round the atoms, as large as can be without overlapping (radii Cr 1.06 Å). They miss the spin between the spheres, so they can lie below VASP's projected moments.

| Site | Atoms | Fractional position | Valence | N | Charge (e) | Volume (Å³) | Radius (Å) | Moment in a sphere (μB) |
| --- | --- | --- | --- | --- | --- | --- | --- | --- |
| Cr1 | 2 | 0.750 0.498 0.626 | 14 | 12.309 | +1.691 | 8.89 | 1.29 | +2.75, +2.75 |
| Cr2 | 2 | 0.584 0.500 0.875 | 14 | 12.309 | +1.691 | 8.88 | 1.28 | +2.75, +2.75 |
| Cr3 | 2 | 0.751 0.498 0.126 | 14 | 12.309 | +1.691 | 8.89 | 1.29 | +2.75, +2.75 |
| Cr4 | 2 | 0.584 0.498 0.375 | 14 | 12.309 | +1.691 | 8.89 | 1.29 | +2.75, +2.75 |
| Sn1 | 2 | 0.562 0.047 0.542 | 14 | 11.950 | +2.050 | 16.02 | 1.56 | 0.00, 0.00 |
| Sn2 | 2 | 0.938 0.046 0.038 | 14 | 11.950 | +2.050 | 16.03 | 1.56 | 0.00, 0.00 |
| Cl1 | 2 | 0.035 0.887 0.638 | 7 | 7.508 | -0.508 | 41.07 | 2.14 | 0.00, 0.00 |
| Cl2 | 2 | 0.389 0.104 0.652 | 7 | 7.517 | -0.517 | 40.95 | 2.14 | 0.00, 0.00 |
| Cl3 | 2 | 0.917 0.611 0.200 | 7 | 7.561 | -0.561 | 27.76 | 1.88 | -0.02, -0.02 |
| Cl4 | 2 | 0.918 0.386 0.050 | 7 | 7.574 | -0.574 | 27.38 | 1.87 | -0.02, -0.02 |
| Cl5 | 2 | 0.594 0.612 0.714 | 7 | 7.563 | -0.563 | 28.21 | 1.89 | -0.02, -0.02 |
| Cl6 | 2 | 0.740 0.385 0.787 | 7 | 7.563 | -0.563 | 29.43 | 1.92 | -0.02, -0.02 |
| Cl7 | 2 | 0.593 0.387 0.036 | 7 | 7.562 | -0.562 | 27.38 | 1.87 | -0.02, -0.02 |
| Cl8 | 2 | 0.741 0.612 0.965 | 7 | 7.564 | -0.564 | 27.92 | 1.88 | -0.02, -0.02 |
| Cl9 | 2 | 0.075 0.146 0.462 | 7 | 7.509 | -0.509 | 38.99 | 2.10 | 0.00, 0.00 |
| Cl10 | 2 | 0.255 0.885 0.385 | 7 | 7.514 | -0.514 | 38.13 | 2.09 | 0.00, 0.00 |
| Cl11 | 2 | 0.920 0.854 0.019 | 7 | 7.509 | -0.509 | 38.75 | 2.10 | 0.00, 0.00 |
| Cl12 | 2 | 0.092 0.615 0.464 | 7 | 7.577 | -0.577 | 27.45 | 1.87 | -0.02, -0.02 |
| Cl13 | 2 | 0.748 0.112 0.117 | 7 | 7.514 | -0.514 | 38.42 | 2.09 | 0.00, 0.00 |
| Cl14 | 2 | 0.113 0.089 0.151 | 7 | 7.520 | -0.520 | 39.99 | 2.12 | 0.00, 0.00 |
| Cl15 | 2 | 0.915 0.612 0.701 | 7 | 7.560 | -0.560 | 29.42 | 1.92 | -0.02, -0.02 |
| Cl16 | 2 | 0.918 0.387 0.552 | 7 | 7.561 | -0.561 | 27.45 | 1.87 | -0.02, -0.02 |
| Cl17 | 2 | 0.595 0.612 0.215 | 7 | 7.560 | -0.560 | 29.20 | 1.91 | -0.02, -0.02 |
| Cl18 | 2 | 0.740 0.384 0.286 | 7 | 7.563 | -0.563 | 29.53 | 1.92 | -0.02, -0.02 |
| Cl19 | 2 | 0.742 0.610 0.464 | 7 | 7.562 | -0.562 | 27.64 | 1.88 | -0.02, -0.02 |
| Cl20 | 2 | 0.968 0.126 0.864 | 7 | 7.505 | -0.505 | 40.91 | 2.14 | 0.00, 0.00 |

For an error bar the charges were found again in r²SCAN+U with lighter settings: 500 eV, a 1×1×1 mesh, a grid of 128×144×144 points and no rVV10.

```
* Integrated atomic properties
# Integrable properties 1 to 4
# Id   cp   ncp   Name  Z   mult     Volume            Pop             Lap          electrons
  1    1    1      Cl   17  --   2.76577796E+02  1.71732210E+01  1.11474061E-01  7.50728792E+00
  2    2    1      Cl   17  --   2.76577796E+02  1.71732210E+01  1.11474061E-01  7.50728792E+00
  3    3    2      Cl   17  --   2.76476069E+02  1.90572620E+01  6.31032050E-01  7.51652625E+00
  4    4    3      Cl   17  --   1.87513399E+02  1.76109257E+01 -3.91314408E-02  7.56133925E+00
  5    5    4      Cl   17  --   1.84946196E+02  1.67194462E+01  9.46499394E-03  7.57363259E+00
  6    6    5      Cl   17  --   1.90170195E+02  1.94409656E+01 -2.85011514E-01  7.56259345E+00
  7    7    6      Cl   17  --   1.98618593E+02  1.67947268E+01  2.72011432E-01  7.56208059E+00
  8    8    7      Cl   17  --   1.84734079E+02  1.81905679E+01 -5.98477172E-02  7.56170198E+00
  9    9    8      Cl   17  --   1.88440040E+02  1.89651545E+01 -1.23513494E-01  7.56312448E+00
  10   10   9      Cl   17  --   2.62769269E+02  1.68333592E+01 -3.62318663E+00  7.50911958E+00
  11   11   9      Cl   17  --   2.62769269E+02  1.68333592E+01 -3.62318663E+00  7.50911958E+00
  12   12   10     Cl   17  --   2.57715224E+02  1.65601278E+01  1.14822932E-01  7.51350395E+00
  13   13   11     Cl   17  --   2.61158153E+02  1.78063079E+01 -7.81962475E-01  7.50829948E+00
  14   14   4      Cl   17  --   1.84946196E+02  1.67194462E+01  9.46499393E-03  7.57363259E+00
  15   15   3      Cl   17  --   1.87513399E+02  1.76109257E+01 -3.91314408E-02  7.56133925E+00
  16   16   12     Cl   17  --   1.85043272E+02  1.70775066E+01  8.63001238E-01  7.57589739E+00
  17   17   8      Cl   17  --   1.88440040E+02  1.89651545E+01 -1.23513494E-01  7.56312448E+00
  18   18   5      Cl   17  --   1.90170195E+02  1.94409656E+01 -2.85011514E-01  7.56259345E+00
  19   19   6      Cl   17  --   1.98618593E+02  1.67947268E+01  2.72011432E-01  7.56208059E+00
  20   20   13     Cl   17  --   2.59622652E+02  1.88512299E+01  2.32277136E-01  7.51318194E+00
  21   21   14     Cl   17  --   2.69930337E+02  1.71481237E+01  1.48267566E-01  7.51921954E+00
  22   22   14     Cl   17  --   2.69930337E+02  1.71481237E+01  1.48267566E-01  7.51921954E+00
  23   23   11     Cl   17  --   2.61158153E+02  1.78063079E+01 -7.81962474E-01  7.50829948E+00
  24   24   15     Cl   17  --   1.98894914E+02  1.94825915E+01 -2.11231100E-01  7.56027225E+00
  25   25   16     Cl   17  --   1.85504254E+02  1.66832566E+01  8.07993014E-02  7.56099465E+00
  26   26   17     Cl   17  --   1.97064009E+02  1.94805030E+01 -1.27239422E-01  7.55901223E+00
  27   27   18     Cl   17  --   1.99243786E+02  1.73401152E+01  2.19472009E-01  7.56202955E+00
  28   28   12     Cl   17  --   1.85043272E+02  1.70775066E+01  8.63001238E-01  7.57589739E+00
  29   29   19     Cl   17  --   1.86493618E+02  1.86487723E+01 -2.16403067E-01  7.56141451E+00
  30   30   20     Cl   17  --   2.75517069E+02  1.72940870E+01 -4.87620084E-02  7.50446559E+00
  31   31   20     Cl   17  --   2.75517069E+02  1.72940870E+01 -4.87620085E-02  7.50446559E+00
  32   32   13     Cl   17  --   2.59622652E+02  1.88512299E+01  2.32277136E-01  7.51318194E+00
  33   33   2      Cl   17  --   2.76476069E+02  1.90572620E+01  6.31032050E-01  7.51652625E+00
  34   34   16     Cl   17  --   1.85504254E+02  1.66832566E+01  8.07993015E-02  7.56099465E+00
  35   35   15     Cl   17  --   1.98894914E+02  1.94825915E+01 -2.11231100E-01  7.56027225E+00
  36   36   7      Cl   17  --   1.84734079E+02  1.81905679E+01 -5.98477172E-02  7.56170198E+00
  37   37   19     Cl   17  --   1.86493618E+02  1.86487723E+01 -2.16403067E-01  7.56141451E+00
  38   38   17     Cl   17  --   1.97064009E+02  1.94805030E+01 -1.27239422E-01  7.55901223E+00
  39   39   18     Cl   17  --   1.99243786E+02  1.73401152E+01  2.19472009E-01  7.56202955E+00
  40   40   10     Cl   17  --   2.57715224E+02  1.65601278E+01  1.14822932E-01  7.51350395E+00
  41   41   21     Cr   24  --   6.00046294E+01  2.41282507E+01 -8.37038935E-02  1.23099089E+01
  42   42   22     Cr   24  --   5.99467555E+01  2.72881563E+01 -4.44379279E-02  1.23103454E+01
  43   43   21     Cr   24  --   6.00046294E+01  2.41282507E+01 -8.37038935E-02  1.23099089E+01
  44   44   22     Cr   24  --   5.99467555E+01  2.72881563E+01 -4.44379279E-02  1.23103454E+01
  45   45   23     Cr   24  --   6.00057619E+01  2.51523432E+01 -5.93713985E-02  1.23100733E+01
  46   46   24     Cr   24  --   6.00297780E+01  2.24648148E+01  1.24609434E-01  1.23097787E+01
  47   47   23     Cr   24  --   6.00057619E+01  2.51523432E+01 -5.93713985E-02  1.23100733E+01
  48   48   24     Cr   24  --   6.00297780E+01  2.24648148E+01  1.24609434E-01  1.23097787E+01
  49   49   25     Sn   50  --   1.08248939E+02  5.53525337E+01  2.42743858E+00  1.19517613E+01
  50   50   26     Sn   50  --   1.08362048E+02  4.56159747E+01  4.69131349E-01  1.19524215E+01
  51   51   26     Sn   50  --   1.08362048E+02  4.56159747E+01  4.69131349E-01  1.19524215E+01
  52   52   25     Sn   50  --   1.08248939E+02  5.53525337E+01  2.42743858E+00  1.19517613E+01
------------------------------------------------------------------------------------------------
  Sum                            9.76606167E+03  1.11432065E+03 -4.85802509E-11  4.47999973E+02
```

critic2 took 7.3 s, reading the grids included, with 16 threads (AMD EPYC).

Then they were found with those settings in the hybrid HSE06, with no U.

```
       N       E                     dE             d eps       ncg     rms          rms(c)
DAV:   1    -0.300782062346E+03   -0.30078E+03   -0.77389E+00  1760   0.170E+01    0.350E+00
DAV:   2    -0.300889881474E+03   -0.10782E+00   -0.72261E-01  2176   0.442E+00    0.432E+00
DAV:   3    -0.300892608410E+03   -0.27269E-02   -0.43109E-02  2064   0.169E+00    0.353E+00
DAV:   4    -0.300890190607E+03    0.24178E-02   -0.39656E-03  1104   0.676E-01    0.267E+00
DAV:   5    -0.300888668015E+03    0.15226E-02   -0.68478E-03  1264   0.405E-01    0.201E+00
DAV:   6    -0.300888114211E+03    0.55380E-03   -0.16689E-03   832   0.463E-01    0.151E+00
DAV:   7    -0.300887916627E+03    0.19758E-03   -0.19303E-03   720   0.412E-01    0.114E+00
DAV:   8    -0.300887853560E+03    0.63066E-04   -0.12970E-03   688   0.458E-01    0.855E-01
DAV:   9    -0.300887902621E+03   -0.49061E-04   -0.15633E-03   688   0.420E-01    0.647E-01
DAV:  10    -0.300887979288E+03   -0.76666E-04   -0.12143E-03   640   0.449E-01    0.490E-01
DAV:  11    -0.300888070309E+03   -0.91021E-04   -0.11457E-03   640   0.394E-01    0.373E-01
DAV:  12    -0.300888162904E+03   -0.92595E-04   -0.10373E-03   640   0.417E-01    0.282E-01
DAV:  13    -0.300888249974E+03   -0.87070E-04   -0.93113E-04   640   0.366E-01    0.216E-01
DAV:  14    -0.300888330783E+03   -0.80809E-04   -0.84272E-04   640   0.370E-01
   1 F= -.30088833E+03 E0= -.30088833E+03  d E =-.113460E-50  mag=    24.0000
```

```
* Integrated atomic properties
# Integrable properties 1 to 4
# Id   cp   ncp   Name  Z   mult     Volume            Pop             Lap          electrons
  1    1    1      Cl   17  --   2.76810610E+02  1.71750726E+01  7.49352560E-02  7.50933551E+00
  2    2    1      Cl   17  --   2.76811091E+02  1.71750756E+01  7.46754786E-02  7.50934243E+00
  3    3    2      Cl   17  --   2.76888076E+02  1.90589458E+01  6.23217816E-01  7.51863096E+00
  4    4    3      Cl   17  --   1.87038345E+02  1.76006273E+01 -4.12870465E-02  7.55080945E+00
  5    5    4      Cl   17  --   1.84592643E+02  1.67093437E+01  1.16967336E-03  7.56329454E+00
  6    6    5      Cl   17  --   1.89708100E+02  1.94307368E+01 -2.96070475E-01  7.55210716E+00
  7    7    6      Cl   17  --   1.98402971E+02  1.67845755E+01  2.81306373E-01  7.55175047E+00
  8    8    7      Cl   17  --   1.84282278E+02  1.81803440E+01 -5.31074079E-02  7.55116621E+00
  9    9    8      Cl   17  --   1.88013638E+02  1.89550355E+01 -1.34710623E-01  7.55270916E+00
  10   10   9      Cl   17  --   2.62926186E+02  1.68353849E+01 -3.65000029E+00  7.51149277E+00
  11   11   9      Cl   17  --   2.62926300E+02  1.68353893E+01 -3.64963697E+00  7.51149879E+00
  12   12   10     Cl   17  --   2.57724405E+02  1.65616124E+01  1.55473743E-01  7.51521493E+00
  13   13   11     Cl   17  --   2.61269458E+02  1.78082893E+01 -7.75859298E-01  7.51066380E+00
  14   14   4      Cl   17  --   1.84592663E+02  1.67093438E+01  1.16843573E-03  7.56329471E+00
  15   15   3      Cl   17  --   1.87038514E+02  1.76006285E+01 -4.12864705E-02  7.55081183E+00
  16   16   12     Cl   17  --   1.84690524E+02  1.70673603E+01  7.65692149E-01  7.56556736E+00
  17   17   8      Cl   17  --   1.88013530E+02  1.89550350E+01 -1.34708248E-01  7.55270744E+00
  18   18   5      Cl   17  --   1.89707976E+02  1.94307348E+01 -2.96061214E-01  7.55210541E+00
  19   19   6      Cl   17  --   1.98402921E+02  1.67845759E+01  2.81295899E-01  7.55174936E+00
  20   20   13     Cl   17  --   2.59673031E+02  1.88527310E+01  2.02243612E-01  7.51490849E+00
  21   21   14     Cl   17  --   2.70279376E+02  1.71495826E+01  1.75122415E-01  7.52098052E+00
  22   22   14     Cl   17  --   2.70279355E+02  1.71495880E+01  1.75129428E-01  7.52097707E+00
  23   23   11     Cl   17  --   2.61269371E+02  1.78082916E+01 -7.75813368E-01  7.51066071E+00
  24   24   15     Cl   17  --   1.98567148E+02  1.94724132E+01 -1.99546529E-01  7.54999197E+00
  25   25   16     Cl   17  --   1.85054063E+02  1.66730994E+01  8.43137365E-02  7.55062156E+00
  26   26   17     Cl   17  --   1.96673487E+02  1.94702914E+01 -1.33241086E-01  7.54865713E+00
  27   27   18     Cl   17  --   1.99017279E+02  1.73299913E+01  2.09483777E-01  7.55181268E+00
  28   28   12     Cl   17  --   1.84690589E+02  1.70673636E+01  7.65672315E-01  7.56556950E+00
  29   29   19     Cl   17  --   1.86057238E+02  1.86384547E+01 -2.11525726E-01  7.55096299E+00
  30   30   20     Cl   17  --   2.75813580E+02  1.72961388E+01 -6.02104688E-02  7.50689332E+00
  31   31   20     Cl   17  --   2.75813712E+02  1.72961422E+01 -6.02032876E-02  7.50689063E+00
  32   32   13     Cl   17  --   2.59672999E+02  1.88527331E+01  2.02243626E-01  7.51490335E+00
  33   33   2      Cl   17  --   2.76887740E+02  1.90589415E+01  6.23228251E-01  7.51862340E+00
  34   34   16     Cl   17  --   1.85054048E+02  1.66730978E+01  8.43202492E-02  7.55061978E+00
  35   35   15     Cl   17  --   1.98566900E+02  1.94724101E+01 -1.99546287E-01  7.54998995E+00
  36   36   7      Cl   17  --   1.84282186E+02  1.81803421E+01 -5.31024765E-02  7.55116312E+00
  37   37   19     Cl   17  --   1.86057169E+02  1.86384531E+01 -2.11516501E-01  7.55096244E+00
  38   38   17     Cl   17  --   1.96673358E+02  1.94702919E+01 -1.33250953E-01  7.54865612E+00
  39   39   18     Cl   17  --   1.99017170E+02  1.73299902E+01  2.09478089E-01  7.55181011E+00
  40   40   10     Cl   17  --   2.57724707E+02  1.65616135E+01  1.55493169E-01  7.51521955E+00
  41   41   21     Cr   24  --   6.09549015E+01  2.41584683E+01 -8.60098197E-02  1.23399812E+01
  42   42   22     Cr   24  --   6.08976080E+01  2.73184879E+01 -3.31984196E-02  1.23404767E+01
  43   43   21     Cr   24  --   6.09549707E+01  2.41584724E+01 -8.60098430E-02  1.23399849E+01
  44   44   22     Cr   24  --   6.08977388E+01  2.73185188E+01 -3.31924313E-02  1.23404821E+01
  45   45   23     Cr   24  --   6.09548923E+01  2.51825467E+01 -5.68540920E-02  1.23401248E+01
  46   46   24     Cr   24  --   6.09824109E+01  2.24951374E+01  1.42677243E-01  1.23399328E+01
  47   47   23     Cr   24  --   6.09550392E+01  2.51825660E+01 -5.68577864E-02  1.23401305E+01
  48   48   24     Cr   24  --   6.09823888E+01  2.24951259E+01  1.42675877E-01  1.23399318E+01
  49   49   25     Sn   50  --   1.07824180E+02  5.53463761E+01  2.52906028E+00  1.19455982E+01
  50   50   26     Sn   50  --   1.07933867E+02  4.56095490E+01  4.86804450E-01  1.19462834E+01
  51   51   26     Sn   50  --   1.07933607E+02  4.56096972E+01  4.86761651E-01  1.19462958E+01
  52   52   25     Sn   50  --   1.07825326E+02  5.53465001E+01  2.52916413E+00  1.19456241E+01
------------------------------------------------------------------------------------------------
  Sum                            9.76606167E+03  1.11432152E+03 -3.19904103E-11  4.47999973E+02
```

The error bar is the root of the sum of the squares of the two changes in each element's mean. It covers the settings and the choice between these two functionals, and not the choice of how to divide space.

| Element | First run (e) | Lighter settings (e) | HSE06 (e) | ± |
| --- | --- | --- | --- | --- |
| Cr | +1.691 | +1.690 | +1.660 | 0.030 |
| Sn | +2.050 | +2.048 | +2.054 | 0.006 |
| Cl | -0.543 | -0.543 | -0.537 | 0.005 |

Hirshfeld's rule divides space otherwise. It shares the density at each point among the atoms in proportion to their free, neutral densities, and usually gives smaller charges. Here it was applied to the smooth valence density of the first run.

```
* Integrated atomic properties
# Integrable properties 1 to 4
# Id   cp   ncp   Name  Z   mult     Volume            Pop             Lap          electrons
  1    1    1      Cl   17  --   2.34737670E+02  1.72758520E+01 -5.91197779E-01  7.12962115E+00
  2    2    1      Cl   17  --   2.34737670E+02  1.72758520E+01 -5.91197779E-01  7.12962115E+00
  3    3    2      Cl   17  --   2.31872791E+02  1.66893761E+01 -6.40368864E-01  7.12515834E+00
  4    4    3      Cl   17  --   1.66048943E+02  1.71566677E+01 -6.53415703E-01  7.14684725E+00
  5    5    4      Cl   17  --   1.60243625E+02  1.68646502E+01 -6.95870626E-01  7.14781548E+00
  6    6    5      Cl   17  --   1.67769414E+02  1.69841635E+01 -6.52516428E-01  7.14770471E+00
  7    7    6      Cl   17  --   1.73884147E+02  1.69327909E+01 -6.53669179E-01  7.14673473E+00
  8    8    7      Cl   17  --   1.62903463E+02  1.69120582E+01 -6.48530549E-01  7.14740805E+00
  9    9    8      Cl   17  --   1.65790129E+02  1.72979137E+01 -6.61043498E-01  7.14763922E+00
  10   10   9      Cl   17  --   2.20017098E+02  1.72299448E+01 -5.83140505E-01  7.13291840E+00
  11   11   9      Cl   17  --   2.20017098E+02  1.72299448E+01 -5.83140505E-01  7.13291840E+00
  12   12   10     Cl   17  --   2.16788087E+02  1.68790519E+01 -6.17994974E-01  7.12857650E+00
  13   13   11     Cl   17  --   2.19081498E+02  1.69686989E+01 -5.80773953E-01  7.13229490E+00
  14   14   4      Cl   17  --   1.60243625E+02  1.68646502E+01 -6.95870626E-01  7.14781548E+00
  15   15   3      Cl   17  --   1.66048943E+02  1.71566677E+01 -6.53415703E-01  7.14684725E+00
  16   16   12     Cl   17  --   1.60370242E+02  1.67878330E+01 -6.99681983E-01  7.14879233E+00
  17   17   8      Cl   17  --   1.65790129E+02  1.72979137E+01 -6.61043498E-01  7.14763922E+00
  18   18   5      Cl   17  --   1.67769414E+02  1.69841635E+01 -6.52516428E-01  7.14770471E+00
  19   19   6      Cl   17  --   1.73884147E+02  1.69327909E+01 -6.53669179E-01  7.14673473E+00
  20   20   13     Cl   17  --   2.18032909E+02  1.76926001E+01 -6.26426562E-01  7.12793037E+00
  21   21   14     Cl   17  --   2.26238685E+02  1.81406007E+01 -6.66806592E-01  7.12432724E+00
  22   22   14     Cl   17  --   2.26238685E+02  1.81406007E+01 -6.66806592E-01  7.12432724E+00
  23   23   11     Cl   17  --   2.19081498E+02  1.69686989E+01 -5.80773953E-01  7.13229490E+00
  24   24   15     Cl   17  --   1.74840535E+02  1.73209836E+01 -6.56599030E-01  7.14641829E+00
  25   25   16     Cl   17  --   1.63549561E+02  1.66923674E+01 -6.45392902E-01  7.14756946E+00
  26   26   17     Cl   17  --   1.72263462E+02  1.70622502E+01 -6.49765080E-01  7.14526319E+00
  27   27   18     Cl   17  --   1.75572216E+02  1.71911326E+01 -6.58112958E-01  7.14709282E+00
  28   28   12     Cl   17  --   1.60370242E+02  1.67878330E+01 -6.99681983E-01  7.14879233E+00
  29   29   19     Cl   17  --   1.65182806E+02  1.66648058E+01 -6.49647283E-01  7.14615001E+00
  30   30   20     Cl   17  --   2.33991119E+02  1.67654018E+01 -5.80713562E-01  7.12876209E+00
  31   31   20     Cl   17  --   2.33991119E+02  1.67654018E+01 -5.80713562E-01  7.12876209E+00
  32   32   13     Cl   17  --   2.18032909E+02  1.76926001E+01 -6.26426562E-01  7.12793037E+00
  33   33   2      Cl   17  --   2.31872791E+02  1.66893761E+01 -6.40368864E-01  7.12515834E+00
  34   34   16     Cl   17  --   1.63549561E+02  1.66923674E+01 -6.45392902E-01  7.14756946E+00
  35   35   15     Cl   17  --   1.74840535E+02  1.73209836E+01 -6.56599030E-01  7.14641829E+00
  36   36   7      Cl   17  --   1.62903463E+02  1.69120582E+01 -6.48530549E-01  7.14740805E+00
  37   37   19     Cl   17  --   1.65182806E+02  1.66648058E+01 -6.49647283E-01  7.14615001E+00
  38   38   17     Cl   17  --   1.72263462E+02  1.70622502E+01 -6.49765080E-01  7.14526319E+00
  39   39   18     Cl   17  --   1.75572216E+02  1.71911326E+01 -6.58112958E-01  7.14709282E+00
  40   40   10     Cl   17  --   2.16788087E+02  1.68790519E+01 -6.17994974E-01  7.12857650E+00
  41   41   21     Cr   24  --   1.31379349E+02  2.24457187E+01  1.97472037E+00  1.35594552E+01
  42   42   22     Cr   24  --   1.32034519E+02  2.27505110E+01  1.97568924E+00  1.35601054E+01
  43   43   21     Cr   24  --   1.31379349E+02  2.24457187E+01  1.97472037E+00  1.35594552E+01
  44   44   22     Cr   24  --   1.32034519E+02  2.27505110E+01  1.97568924E+00  1.35601054E+01
  45   45   23     Cr   24  --   1.31175802E+02  2.25672916E+01  1.98190801E+00  1.35593977E+01
  46   46   24     Cr   24  --   1.31268708E+02  2.23889853E+01  1.97839928E+00  1.35594123E+01
  47   47   23     Cr   24  --   1.31175802E+02  2.25672916E+01  1.98190801E+00  1.35593977E+01
  48   48   24     Cr   24  --   1.31268708E+02  2.23889853E+01  1.97839928E+00  1.35594123E+01
  49   49   25     Sn   50  --   2.74482057E+02  4.73586265E+01  2.44354948E+00  1.34835723E+01
  50   50   26     Sn   50  --   2.73511998E+02  4.77107574E+01  2.45740162E+00  1.34830314E+01
  51   51   26     Sn   50  --   2.73511998E+02  4.77107574E+01  2.45740162E+00  1.34830314E+01
  52   52   25     Sn   50  --   2.74482057E+02  4.73586265E+01  2.44354948E+00  1.34835723E+01
------------------------------------------------------------------------------------------------
  Sum                            9.76606167E+03  1.05346207E+03  9.06705822E-11  4.47999998E+02
```

critic2 took 19.0 s, reading the grids included, with 16 threads (AMD EPYC).

| Element | Valence | Mean N | Hirshfeld charge (e) | Bader charge (e) |
| --- | --- | --- | --- | --- |
| Cr | 14 | 13.560 | +0.440 | +1.691 |
| Sn | 14 | 13.483 | +0.517 | +2.050 |
| Cl | 7 | 7.140 | -0.140 | -0.543 |

The nominal charges are oxidation states that were assumed with the composition, and not calculated, so they need not be this structure's. Against them the mean Bader charges are Cr +1.69 for +3 (56%), Sn +2.05 for +4 (51%) and Cl -0.54 for -1 (54%).

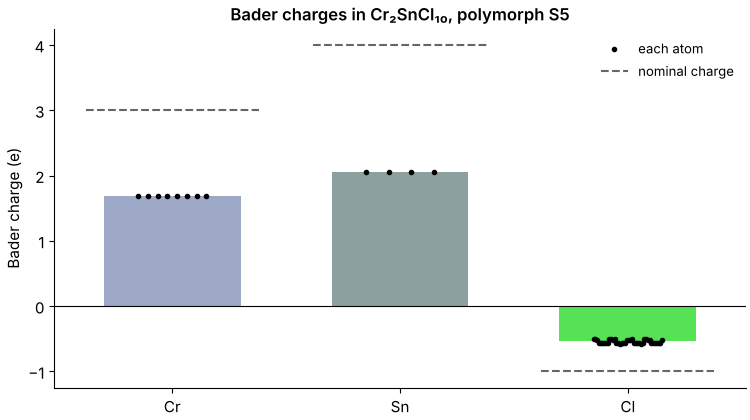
The Bader charge of each atom (dots) and each element's mean (bars), with the assumed nominal charges (dashed).

Neighbours are pairs with no third atom in the sphere that they span, and within 1.2 times either atom's nearest distance, with each distance scaled by the two covalent radii. A contact with under a fifth of the density of the densest one between the same elements is left out, as is one whose line dips twice. Along each pair's straight line the density of all electrons was interpolated, and its least value found. That lies close to the bond critical point of an unbent bond. It is low where closed shells touch, and higher where electrons are shared. Its place divides the distance into two radii.

| Pair | Distance (Å) | In the cell | Least density (e/Å³) | First radius (Å) | Second radius (Å) |
| --- | --- | --- | --- | --- | --- |
| Sn1–Cl9 | 2.293 | 2 | 0.667 | 1.08 | 1.22 |
| Sn2–Cl11 | 2.293 | 2 | 0.667 | 1.08 | 1.22 |
| Sn2–Cl20 | 2.295 | 2 | 0.662 | 1.08 | 1.22 |
| Sn1–Cl1 | 2.296 | 2 | 0.662 | 1.08 | 1.22 |
| Sn1–Cl10 | 2.300 | 2 | 0.656 | 1.08 | 1.22 |
| Sn2–Cl13 | 2.300 | 2 | 0.657 | 1.08 | 1.22 |
| Sn1–Cl2 | 2.305 | 2 | 0.650 | 1.08 | 1.22 |
| Sn2–Cl14 | 2.305 | 2 | 0.650 | 1.08 | 1.22 |
| Cr1–Cl16 | 2.338 | 2 | 0.445 | 1.03 | 1.31 |
| Cr3–Cl7 | 2.338 | 2 | 0.445 | 1.03 | 1.31 |
| Cr4–Cl17 | 2.339 | 2 | 0.444 | 1.03 | 1.31 |
| Cr3–Cl17 | 2.340 | 2 | 0.443 | 1.03 | 1.31 |
| Cr1–Cl15 | 2.341 | 2 | 0.442 | 1.03 | 1.31 |
| Cr2–Cl3 | 2.341 | 2 | 0.442 | 1.03 | 1.31 |
| Cr2–Cl8 | 2.341 | 2 | 0.441 | 1.03 | 1.31 |
| Cr2–Cl5 | 2.341 | 2 | 0.441 | 1.03 | 1.31 |
| Cr3–Cl3 | 2.341 | 2 | 0.442 | 1.03 | 1.31 |
| Cr1–Cl19 | 2.342 | 2 | 0.440 | 1.03 | 1.31 |
| Cr2–Cl7 | 2.342 | 2 | 0.440 | 1.03 | 1.31 |
| Cr1–Cl5 | 2.343 | 2 | 0.439 | 1.03 | 1.31 |
| Cr2–Cl6 | 2.343 | 2 | 0.440 | 1.03 | 1.31 |
| Cr4–Cl15 | 2.343 | 2 | 0.440 | 1.03 | 1.31 |
| Cr4–Cl19 | 2.344 | 2 | 0.439 | 1.03 | 1.31 |
| Cr1–Cl6 | 2.345 | 2 | 0.438 | 1.03 | 1.31 |
| Cr4–Cl18 | 2.345 | 2 | 0.438 | 1.03 | 1.31 |
| Cr3–Cl8 | 2.347 | 2 | 0.435 | 1.03 | 1.31 |
| Cr3–Cl18 | 2.347 | 2 | 0.436 | 1.03 | 1.31 |
| Cr4–Cl16 | 2.347 | 2 | 0.436 | 1.03 | 1.31 |
| Cr4–Cl12 | 2.348 | 2 | 0.433 | 1.03 | 1.31 |
| Cr2–Cl4 | 2.349 | 2 | 0.432 | 1.03 | 1.32 |
| Cr3–Cl4 | 2.349 | 2 | 0.432 | 1.03 | 1.32 |
| Cr1–Cl12 | 2.353 | 2 | 0.428 | 1.04 | 1.32 |

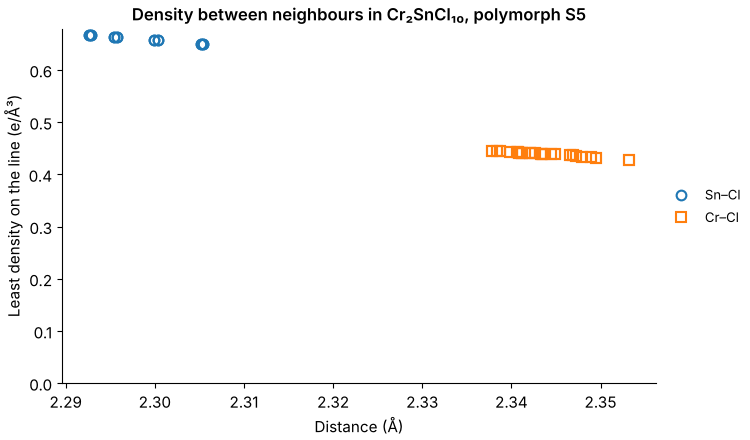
The least electron density on the straight line between each pair of neighbours, against their distance.

This is the density in e/Å³ along the densest contact of each pair of elements, against the share of the way from the first atom to the second.

| Share | Sn–Cl, 2.29 Å | Cr–Cl, 2.34 Å |
| --- | --- | --- |
| 0.15 | 27.8 | 13.5 |
| 0.20 | 16.4 | 7.61 |
| 0.25 | 7.43 | 3.49 |
| 0.30 | 3.16 | 1.54 |
| 0.35 | 1.48 | 0.759 |
| 0.40 | 0.869 | 0.491 |
| 0.45 | 0.683 | 0.447 |
| 0.50 | 0.681 | 0.512 |
| 0.55 | 0.779 | 0.654 |
| 0.60 | 0.961 | 0.875 |
| 0.65 | 1.22 | 1.18 |
| 0.70 | 1.55 | 1.57 |
| 0.75 | 1.88 | 1.96 |
| 0.80 | 2.58 | 2.58 |
| 0.85 | 7.96 | 7.26 |

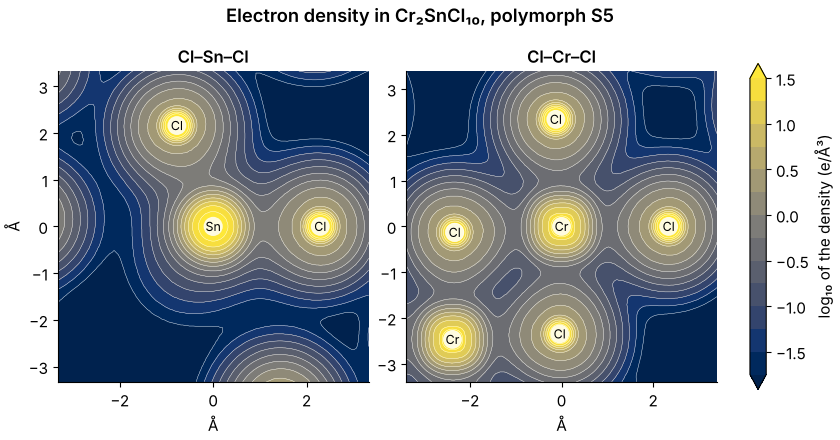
The density of all electrons in planes through Cl–Sn–Cl and Cl–Cr–Cl, with contours a quarter of a decade apart. Atoms within 0.35 Å of a plane are labelled.

The electron localisation function, ELF, is near 1 where electrons pair, 0.5 in a uniform gas, and near 0 between closed shells. It was found from the smooth valence orbitals, as the mean of the two spins', on a grid of 64×72×72 points, so it is only qualitative near a nucleus, and means nothing inside the cores. These are its values along the same lines.

| Share | Sn–Cl | Cr–Cl |
| --- | --- | --- |
| 0.25 | 0.07 | 0.59 |
| 0.30 | 0.17 | 0.38 |
| 0.35 | 0.26 | 0.17 |
| 0.40 | 0.31 | 0.11 |
| 0.45 | 0.36 | 0.24 |
| 0.50 | 0.51 | 0.54 |
| 0.55 | 0.68 | 0.78 |
| 0.60 | 0.78 | 0.86 |
| 0.65 | 0.81 | 0.88 |
| 0.70 | 0.79 | 0.87 |
| 0.75 | 0.72 | 0.82 |

| Pair | Mean ELF where the density is least |
| --- | --- |
| Sn–Cl | 0.41 |
| Cr–Cl | 0.19 |

Its maxima above 0.6 that lie over 0.45 Å from every nucleus mark bonding pairs, lone pairs, or the closed outer shell of an anion or a cation. One this close to a heavy atom can lie inside its core. In a void with almost no density the function is unreliable. Those over 0.5 Å beyond the nearest atom's covalent radius aren't listed. This is the highest beside each site.

| Nearest site | ELF | Fractional position | Distance (Å) | Next nearest | Its distance (Å) |
| --- | --- | --- | --- | --- | --- |
| Cl17 | 0.92 | 0.531 0.611 0.181 | 0.78 | Cr3 | 2.70 |
| Cl16 | 0.92 | 0.422 0.611 0.514 | 0.78 | Cr4 | 2.69 |
| Cl4 | 0.92 | 0.922 0.389 0.986 | 0.77 | Cr2 | 2.68 |
| Cl5 | 0.91 | 0.531 0.611 0.681 | 0.76 | Cr1 | 2.70 |
| Cl3 | 0.91 | 0.422 0.389 0.736 | 0.76 | Cr2 | 2.69 |
| Cl7 | 0.91 | 0.531 0.389 0.069 | 0.75 | Cr3 | 2.69 |
| Cl15 | 0.91 | 0.422 0.389 0.236 | 0.75 | Cr4 | 2.67 |
| Cl19 | 0.91 | 0.812 0.611 0.431 | 0.83 | Cr1 | 2.76 |
| Cl12 | 0.91 | 0.531 0.389 0.569 | 0.74 | Cr1 | 2.68 |
| Cl8 | 0.91 | 0.703 0.667 0.986 | 0.79 | Cr3 | 2.65 |
| Cl18 | 0.91 | 0.219 0.681 0.722 | 0.80 | Cr4 | 2.77 |
| Cl6 | 0.91 | 0.219 0.681 0.222 | 0.82 | Cr2 | 2.79 |
| Cl2 | 0.91 | 0.375 0.167 0.639 | 0.77 | Sn1 | 2.65 |
| Cl10 | 0.91 | 0.250 0.819 0.389 | 0.79 | Sn1 | 2.62 |
| Cl14 | 0.91 | 0.109 0.153 0.167 | 0.78 | Sn2 | 2.65 |
| Cl9 | 0.91 | 0.625 0.833 0.583 | 0.79 | Sn1 | 2.66 |
| Cl13 | 0.91 | 0.750 0.097 0.181 | 0.77 | Sn2 | 2.64 |
| Cl11 | 0.91 | 0.859 0.833 0.056 | 0.80 | Sn2 | 2.65 |
| Cl20 | 0.91 | 0.422 0.819 0.139 | 0.80 | Sn2 | 2.65 |
| Cl1 | 0.91 | 0.578 0.167 0.361 | 0.78 | Sn1 | 2.59 |
| Cr3 | 0.78 | 0.750 0.458 0.125 | 0.48 | Cl7 | 2.10 |
| Cr1 | 0.78 | 0.250 0.542 0.375 | 0.47 | Cl16 | 2.11 |
| Cr2 | 0.78 | 0.578 0.458 0.875 | 0.50 | Cl3 | 2.05 |
| Cr4 | 0.78 | 0.578 0.458 0.375 | 0.47 | Cl15 | 2.07 |

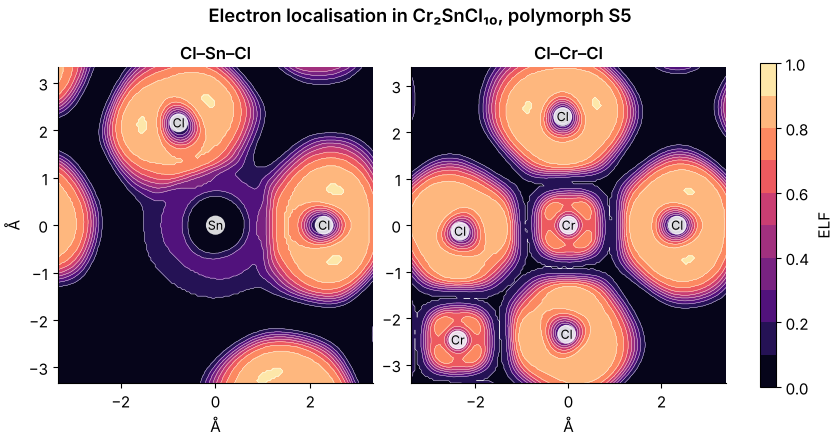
The electron localisation function of the valence electrons in planes through Cl–Sn–Cl and Cl–Cr–Cl. Atoms within 0.35 Å of a plane are labelled, and values inside their cores mean nothing. Any specks or ragged edges where the density is low are numerical noise.

VASP averages an electron's electrostatic energy in the smooth density over a small sphere round each nucleus. Between atoms of one element, a lower energy tends to bind the core electrons more tightly. It isn't a core level, which also feels exchange and correlation, and the true shape of the atom's own shells inside its sphere. So calculated core levels can split by more or less. These are VASP's values in eV, with the atoms in order of atomic number.

```
 average (electrostatic) potential at core
       1-152.1586       2-152.1586       3-152.2647       4-152.2795       5-152.3198
       6-152.2785       7-152.2769       8-152.2846       9-152.2871      10-152.1360
      11-152.1360      12-152.1980      13-152.1498      14-152.3198      15-152.2795
      16-152.3170      17-152.2871      18-152.2785      19-152.2769      20-152.2100
      21-152.2653      22-152.2653      23-152.1498      24-152.2803      25-152.2832
      26-152.2978      27-152.2736      28-152.3170      29-152.2848      30-152.1783
      31-152.1783      32-152.2100      33-152.2647      34-152.2832      35-152.2803
      36-152.2846      37-152.2848      38-152.2978      39-152.2736      40-152.1980
      41-103.0078      42-103.0004      43-103.0078      44-103.0004      45-103.0105
      46-103.0112      47-103.0105      48-103.0112      49 -85.6387      50 -85.6482
      51 -85.6482      52 -85.6387
```

| Site | Energy at the core (eV) | Below the element's mean (eV) | Madelung potential of the Bader charges (V) | Of the nominal charges (V) |
| --- | --- | --- | --- | --- |
| Cr1 | -103.008 | 0.00 | -12.13 | -21.66 |
| Cr2 | -103.000 | -0.01 | -12.04 | -21.47 |
| Cr3 | -103.010 | 0.00 | -12.13 | -21.66 |
| Cr4 | -103.011 | 0.00 | -12.19 | -21.80 |
| Sn1 | -85.639 | 0.00 | -14.93 | -28.87 |
| Sn2 | -85.648 | 0.00 | -14.93 | -28.87 |
| Cl1 | -152.159 | -0.09 | +4.52 | +9.12 |
| Cl2 | -152.265 | +0.01 | +5.33 | +10.63 |
| Cl3 | -152.280 | +0.03 | +7.10 | +12.48 |
| Cl4 | -152.320 | +0.07 | +7.60 | +13.33 |
| Cl5 | -152.279 | +0.03 | +7.09 | +12.45 |
| Cl6 | -152.277 | +0.03 | +7.14 | +12.55 |
| Cl7 | -152.285 | +0.03 | +6.95 | +12.17 |
| Cl8 | -152.287 | +0.04 | +7.00 | +12.25 |
| Cl9 | -152.136 | -0.12 | +4.58 | +9.23 |
| Cl10 | -152.198 | -0.05 | +5.01 | +10.02 |
| Cl11 | -152.150 | -0.10 | +4.54 | +9.16 |
| Cl12 | -152.317 | +0.07 | +7.63 | +13.34 |
| Cl13 | -152.210 | -0.04 | +5.03 | +10.05 |
| Cl14 | -152.265 | +0.01 | +5.48 | +10.88 |
| Cl15 | -152.280 | +0.03 | +6.94 | +12.16 |
| Cl16 | -152.283 | +0.03 | +6.88 | +12.05 |
| Cl17 | -152.298 | +0.05 | +6.89 | +12.05 |
| Cl18 | -152.274 | +0.02 | +7.10 | +12.46 |
| Cl19 | -152.285 | +0.03 | +6.99 | +12.25 |
| Cl20 | -152.178 | -0.07 | +4.39 | +8.91 |

The Madelung potentials are Ewald sums over point charges at the other nuclei. A higher one binds electrons more tightly, but it leaves out the atom's own charge and the shapes of its neighbours, so it need not follow small shifts. Their energy, E = ½ Σ qV, is -4.06 eV per atom with the Bader charges and -13.81 with the nominal ones.

## Thermal expansion and heat capacity of polymorph S5

The phonons here are calculated in the learned interatomic potential that was used for the structure search.

A harmonic crystal doesn't expand. A real one does because its frequencies change with strain, so that straining it can lower the phonons' free energy at the cost of some elastic energy. Two routes are taken. The first expands to first order about the static structure, which gives every direction. The second finds the least of the free energy over several volumes, which also gives the bulk modulus against temperature, but it keeps the static shape of the cell at each volume. Neither includes the change of frequency that the phonons' own amplitudes bring.

### Polymorph S5

The structure (P2_1, 52 atoms) was taken from DFT and relaxed again in the learned potential, since phonons need a structure at rest in the forces that are used. Its volume went from 27.830 to 27.487 Å³ per atom, a change of −1.2%, and the furthest that an atom moved within the cell was 0.063 Å. The conventional cell is then a = 11.777, b = 10.257 and c = 11.832 Å, with α = 90.0°, β = 90.4° and γ = 90.0°.

The force constants come from moving each of the 52 atoms of the primitive cell by ±0.02 Å along three axes, in a supercell of 1560 atoms whose shortest repeat is 36.8 Å. On a mesh of 8×6×6 wave vectors, which avoids Γ, the frequencies reach 12.68 THz and average 5.93 THz. The lowest is 0.17 THz, so none is imaginary.

The mesh's modes are spread as follows, per atom of the crystal. Each mode is divided among the elements by their shares of its kinetic energy.

| Frequency (THz) | All | Cl | Cr | Sn |
| --- | --- | --- | --- | --- |
| 0.00 to 0.42 | 0.0163 | 0.0097 | 0.0010 | 0.0055 |
| 0.42 to 0.85 | 0.1498 | 0.1054 | 0.0043 | 0.0401 |
| 0.85 to 1.27 | 0.2103 | 0.1557 | 0.0079 | 0.0467 |
| 1.27 to 1.69 | 0.1680 | 0.1371 | 0.0128 | 0.0180 |
| 1.69 to 2.11 | 0.0589 | 0.0430 | 0.0147 | 0.0012 |
| 2.11 to 2.54 | 0.0425 | 0.0316 | 0.0107 | 0.0002 |
| 2.54 to 2.96 | 0.0849 | 0.0732 | 0.0115 | 0.0002 |
| 2.96 to 3.38 | 0.1672 | 0.1552 | 0.0105 | 0.0015 |
| 3.38 to 3.80 | 0.2551 | 0.2102 | 0.0099 | 0.0350 |
| 3.80 to 4.23 | 0.1982 | 0.1599 | 0.0189 | 0.0195 |
| 4.23 to 4.65 | 0.1231 | 0.1064 | 0.0165 | 0.0001 |
| 4.65 to 5.07 | 0.0385 | 0.0298 | 0.0087 | 0.0000 |
| 5.07 to 5.49 | 0.0970 | 0.0777 | 0.0193 | 0.0000 |
| 5.49 to 5.92 | 0.0761 | 0.0566 | 0.0195 | 0.0000 |
| 5.92 to 6.34 | 0.0833 | 0.0526 | 0.0307 | 0.0000 |
| 7.18 to 7.61 | 0.0913 | 0.0907 | 0.0007 | 0.0000 |
| 7.61 to 8.03 | 0.1619 | 0.1601 | 0.0018 | 0.0000 |
| 8.03 to 8.45 | 0.0545 | 0.0538 | 0.0007 | 0.0000 |
| 8.88 to 9.30 | 0.2308 | 0.1916 | 0.0392 | 0.0000 |
| 9.72 to 10.14 | 0.0831 | 0.0397 | 0.0433 | 0.0000 |
| 10.14 to 10.57 | 0.0708 | 0.0324 | 0.0383 | 0.0001 |
| 10.57 to 10.99 | 0.0511 | 0.0212 | 0.0299 | 0.0001 |
| 10.99 to 11.41 | 0.2133 | 0.1300 | 0.0822 | 0.0011 |
| 11.41 to 11.83 | 0.0357 | 0.0142 | 0.0211 | 0.0004 |
| 11.83 to 12.26 | 0.1251 | 0.0892 | 0.0043 | 0.0316 |
| 12.26 to 12.68 | 0.1132 | 0.0808 | 0.0031 | 0.0293 |

#### Heat capacity and entropy

With x = hν/kT, a mode adds k·x²eˣ/(eˣ − 1)² to the heat capacity, k[x/(eˣ − 1) − ln(1 − e⁻ˣ)] to the entropy, and hν/2 + kT ln(1 − e⁻ˣ) to the free energy. These are averaged over the mesh, and given per atom. The mean square frequency is 49.46 THz², which corresponds to a Debye temperature of (h/k)·√(5⟨ν²⟩/3) = 436 K.

| T (K) | Free energy (meV) | Energy (meV) | Entropy (k) | Cv (k) | Cv (J/(g K)) |
| --- | --- | --- | --- | --- | --- |
| 0 | 36.76 | 36.76 | 0.0000 | 0.0000 | 0.0000 |
| 30 | 36.37 | 37.41 | 0.4014 | 0.5682 | 0.1064 |
| 40 | 35.94 | 37.98 | 0.5925 | 0.7691 | 0.1440 |
| 50 | 35.35 | 38.73 | 0.7847 | 0.9576 | 0.1793 |
| 75 | 33.15 | 41.24 | 1.2526 | 1.3634 | 0.2553 |
| 100 | 29.97 | 44.55 | 1.6918 | 1.6950 | 0.3174 |
| 125 | 25.88 | 48.50 | 2.0998 | 1.9612 | 0.3673 |
| 150 | 20.95 | 52.96 | 2.4765 | 2.1684 | 0.4061 |
| 200 | 8.80 | 62.96 | 3.1423 | 2.4489 | 0.4586 |
| 250 | −5.99 | 73.90 | 3.7082 | 2.6158 | 0.4898 |
| 300 | −23.04 | 85.41 | 4.1950 | 2.7197 | 0.5093 |
| 350 | −42.05 | 97.29 | 4.6197 | 2.7876 | 0.5220 |
| 400 | −62.78 | 109.40 | 4.9952 | 2.8340 | 0.5307 |
| 450 | −85.04 | 121.69 | 5.3310 | 2.8670 | 0.5369 |
| 500 | −108.67 | 134.09 | 5.6344 | 2.8911 | 0.5414 |
| 600 | −159.57 | 159.16 | 6.1646 | 2.9233 | 0.5474 |
| 700 | −214.69 | 184.44 | 6.6168 | 2.9432 | 0.5512 |
| 800 | −273.44 | 209.87 | 7.0107 | 2.9563 | 0.5536 |
| 900 | −335.39 | 235.38 | 7.3595 | 2.9653 | 0.5553 |
| 1000 | −400.18 | 260.96 | 7.6723 | 2.9718 | 0.5565 |

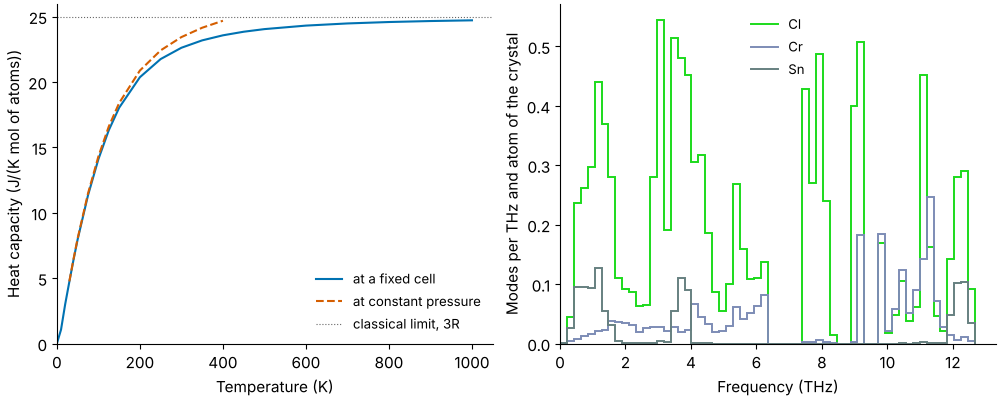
The lattice's heat capacity in S5 (left), and the density of the phonons from which it comes, divided among the elements by their shares of each mode's kinetic energy (right). The curve at constant pressure ends before the strain from warming passes 1.7% in the mean or 3% in one direction.

#### Stiffness

The cell was strained by ±0.6% in each of the six Voigt directions, with shears as engineering strains, and its atoms were relaxed each time. x, y and z are the Cartesian axes in which the conventional cell's unit vectors are a = (1.000, 0.000, 0.000), b = (0.000, 1.000, 0.000), c = (−0.007, 0.000, 1.000). Stresses are in GPa, and positive in tension.

| Strain | xx | yy | zz | yz | xz | xy | Energy (meV/atom) | Largest shift (Å) |
| --- | --- | --- | --- | --- | --- | --- | --- | --- |
| +xx | 0.103 | 0.023 | 0.025 | 0.000 | 0.002 | 0.000 | 0.057 | 0.017 |
| −xx | −0.115 | −0.026 | −0.028 | 0.000 | −0.002 | 0.000 | 0.058 | 0.016 |
| +yy | 0.024 | 0.225 | 0.066 | 0.000 | −0.001 | 0.000 | 0.120 | 0.022 |
| −yy | −0.025 | −0.233 | −0.068 | 0.000 | 0.001 | 0.000 | 0.122 | 0.021 |
| +zz | 0.026 | 0.066 | 0.224 | 0.000 | −0.002 | 0.000 | 0.116 | 0.028 |
| −zz | −0.027 | −0.068 | −0.231 | 0.000 | 0.003 | 0.000 | 0.121 | 0.027 |
| +yz | 0.000 | 0.000 | −0.001 | 0.084 | 0.000 | −0.001 | 0.046 | 0.013 |
| −yz | 0.000 | 0.000 | −0.001 | −0.084 | 0.000 | 0.001 | 0.046 | 0.013 |
| +xz | 0.001 | −0.001 | −0.002 | 0.000 | 0.015 | 0.000 | 0.010 | 0.009 |
| −xz | −0.003 | 0.001 | 0.003 | 0.000 | −0.014 | 0.000 | 0.010 | 0.010 |
| +xy | −0.001 | 0.000 | 0.000 | −0.001 | 0.000 | 0.016 | 0.011 | 0.011 |
| −xy | −0.001 | 0.000 | 0.000 | 0.001 | 0.000 | −0.016 | 0.011 | 0.011 |

Each column of the stiffness is the difference between two such stresses over 0.012. So C₁₁ = (0.103 − (−0.115))/0.012 = 18.1 GPa. Making the matrix symmetric and giving it the relaxed structure's symmetry changes no entry by more than 0.1 GPa.

| C (GPa) | xx | yy | zz | yz | xz | xy |
| --- | --- | --- | --- | --- | --- | --- |
| xx | 18.1 | 4.1 | 4.4 | 0.0 | 0.4 | 0.0 |
| yy | 4.1 | 38.2 | 11.2 | 0.0 | −0.2 | 0.0 |
| zz | 4.4 | 11.2 | 37.9 | 0.0 | −0.4 | 0.0 |
| yz | 0.0 | 0.0 | 0.0 | 14.1 | 0.0 | −0.1 |
| xz | 0.4 | −0.2 | −0.4 | 0.0 | 2.4 | 0.0 |
| xy | 0.0 | 0.0 | 0.0 | −0.1 | 0.0 | 2.7 |

Its least eigenvalue is 2.4 GPa, so it resists every strain. Its inverse is the compliance S, and one over the sum of S's upper left nine entries is the static bulk modulus under even pressure, 12.5 GPa.

#### Grüneisen parameters

The force constants were calculated again in each of the twelve strained cells. A mode with eigenvector e and angular frequency ω then has γᵢ = −⟨e|∂D/∂εᵢ|e⟩/(2ω²) = −∂ln ω/∂εᵢ, where D is the dynamical matrix, and its volume parameter is the mean of γ along x, y and z. The optical modes at Γ are these. Each tensor is given the relaxed structure's symmetry, since a supercell can have less. Modes within 0.005 THz share their mean. No separate long-range electric term is added to the phonons, so the splitting of longitudinal from transverse optical modes is missing at Γ and rough near it.

| Mode | THz | Mostly | γ xx | γ yy | γ zz | γ volume |
| --- | --- | --- | --- | --- | --- | --- |
| 4 | 0.50 | Cl 71% | 9.94 | 0.68 | −1.33 | 3.10 |
| 5 | 0.55 | Cl 77% | 4.67 | 1.52 | 2.74 | 2.97 |
| 6 | 0.61 | Cl 78% | 7.99 | 1.45 | 1.13 | 3.52 |
| 7 | 0.61 | Cl 79% | 6.13 | 2.82 | 0.70 | 3.22 |
| 8 | 0.71 | Cl 59% | 3.34 | 1.51 | 4.16 | 3.00 |
| 9 | 0.72 | Cl 77% | 5.58 | 3.76 | 0.02 | 3.12 |
| 10 | 0.81 | Cl 84% | 4.54 | 1.26 | 4.86 | 3.55 |
| 11 | 0.84 | Cl 75% | 6.79 | 3.75 | 1.77 | 4.10 |
| 12 | 0.88 | Cl 53% | 3.25 | 3.44 | 5.39 | 4.03 |
| 13 | 1.00 | Cl 68% | 5.31 | 2.17 | 2.44 | 3.30 |
| 14 | 1.03 | Cl 73% | 3.53 | 4.19 | 4.17 | 3.96 |
| 15 | 1.04 | Cl 64% | 3.82 | 1.60 | 3.01 | 2.81 |
| 16 | 1.04 | Cl 92% | 3.82 | 1.60 | 3.01 | 2.81 |
| 17 | 1.12 | Cl 65% | 2.70 | 4.14 | 3.07 | 3.30 |
| 18 | 1.14 | Cl 73% | 5.30 | 2.89 | 3.17 | 3.79 |
| 19 | 1.20 | Cl 83% | 4.65 | 2.69 | 4.20 | 3.85 |
| 20 | 1.25 | Cl 71% | 5.93 | 2.30 | 2.81 | 3.68 |
| 21 | 1.30 | Cl 91% | 3.32 | 3.34 | 3.53 | 3.40 |
| 22 | 1.36 | Cl 88% | 2.89 | 2.92 | 4.96 | 3.59 |
| 23 | 1.41 | Cl 89% | 3.74 | 3.86 | 3.09 | 3.56 |
| 24 | 1.47 | Cl 82% | 4.35 | 2.82 | 3.09 | 3.42 |
| 25 | 1.51 | Cl 94% | 3.12 | 3.79 | 2.44 | 3.12 |
| 26 | 1.51 | Cl 80% | 3.12 | 3.79 | 2.44 | 3.12 |
| 27 | 1.61 | Cl 76% | 1.39 | 0.26 | 4.11 | 1.92 |
| 28 | 1.65 | Cl 74% | 5.37 | 3.03 | 2.90 | 3.77 |
| 29 | 1.75 | Cl 75% | 2.36 | 0.99 | 1.52 | 1.62 |
| 30 | 1.88 | Cl 74% | 3.76 | 1.74 | 1.48 | 2.33 |
| 31 | 2.22 | Cl 64% | 0.87 | 0.81 | 0.73 | 0.80 |
| 32 | 2.28 | Cl 78% | 0.33 | 0.65 | 0.96 | 0.65 |
| 33 | 2.34 | Cl 81% | 1.26 | 2.37 | 0.63 | 1.42 |
| 34 | 2.37 | Cl 78% | 0.85 | 1.06 | 0.86 | 0.92 |
| 35 | 2.90 | Cl 82% | 0.35 | 0.24 | 0.64 | 0.41 |
| 36 | 2.92 | Cl 88% | 0.40 | 0.30 | 0.56 | 0.42 |
| 37 | 2.93 | Cl 95% | 0.34 | 0.35 | 0.42 | 0.37 |
| 38 | 2.93 | Cl 71% | 0.49 | 0.20 | 0.87 | 0.52 |
| 39 | 2.95 | Cl 98% | 0.44 | 0.16 | 0.46 | 0.35 |
| 40 | 2.99 | Cl 78% | 0.20 | 1.18 | 0.69 | 0.69 |
| 41 | 3.01 | Cl 78% | 0.35 | 1.11 | 0.74 | 0.73 |
| 42 | 3.06 | Cl 98% | 0.63 | 0.31 | 0.55 | 0.50 |
| 43 | 3.11 | Cl 97% | 0.53 | 0.84 | 0.62 | 0.66 |
| 44 | 3.13 | Cl 98% | 0.77 | 0.51 | 0.76 | 0.68 |
| 45 | 3.16 | Cl 98% | 0.54 | 0.54 | 0.78 | 0.62 |
| 46 | 3.20 | Cl 96% | 0.65 | 0.84 | 0.67 | 0.72 |
| 47 | 3.39 | Cl 94% | 0.23 | 1.45 | 1.27 | 0.98 |
| 48 | 3.40 | Cl 88% | 0.19 | 1.26 | 1.09 | 0.85 |
| 49 | 3.43 | Cl 98% | 0.32 | 0.78 | 0.74 | 0.62 |
| 50 | 3.43 | Cl 94% | 0.32 | 0.78 | 0.74 | 0.62 |
| 51 | 3.49 | Cl 83% | 0.36 | 0.51 | 0.49 | 0.45 |
| 52 | 3.50 | Cl 75% | 0.07 | −0.06 | 0.05 | 0.02 |
| 53 | 3.54 | Cl 95% | 0.31 | 1.33 | 0.69 | 0.78 |
| 54 | 3.57 | Cl 76% | 0.22 | 0.07 | 0.02 | 0.10 |
| 55 | 3.62 | Cl 75% | 0.28 | 0.01 | 0.04 | 0.11 |
| 56 | 3.69 | Cl 77% | 0.18 | 0.12 | 0.30 | 0.20 |
| 57 | 3.70 | Cl 77% | 0.27 | 0.28 | 0.22 | 0.25 |
| 58 | 3.71 | Cl 77% | 0.23 | 0.24 | 0.28 | 0.25 |
| 59 | 3.75 | Cl 85% | 0.00 | 0.97 | 1.05 | 0.67 |
| 60 | 3.78 | Cl 85% | 0.12 | 1.07 | 1.10 | 0.76 |
| 61 | 3.85 | Cl 80% | −0.04 | 0.50 | 0.51 | 0.32 |
| 62 | 3.92 | Cl 78% | 0.05 | 0.19 | 0.29 | 0.18 |
| 63 | 3.94 | Cl 78% | 0.14 | 0.43 | 0.30 | 0.29 |
| 64 | 3.97 | Cl 79% | 0.10 | 0.51 | 0.28 | 0.30 |
| 65 | 4.09 | Cl 77% | 0.25 | 1.58 | 0.52 | 0.78 |
| 66 | 4.15 | Cl 89% | 0.20 | 0.72 | 1.16 | 0.70 |
| 67 | 4.15 | Cl 91% | 0.20 | 0.72 | 1.16 | 0.70 |
| 68 | 4.18 | Cl 90% | 0.26 | 0.83 | 1.08 | 0.72 |
| 69 | 4.21 | Cl 85% | 0.22 | 0.29 | 1.04 | 0.52 |
| 70 | 4.24 | Cl 73% | 0.15 | 0.98 | 0.37 | 0.50 |
| 71 | 4.33 | Cl 92% | 0.17 | 0.54 | 0.87 | 0.53 |
| 72 | 4.33 | Cl 65% | 0.17 | 0.54 | 0.87 | 0.53 |
| 73 | 4.35 | Cl 91% | 0.36 | 1.22 | 0.77 | 0.78 |
| 74 | 4.36 | Cl 64% | 0.18 | −0.19 | 1.05 | 0.35 |
| 75 | 4.44 | Cl 88% | 0.22 | 1.20 | 1.01 | 0.81 |
| 76 | 4.44 | Cl 86% | 0.22 | 1.20 | 1.01 | 0.81 |
| 77 | 4.58 | Cl 71% | 0.22 | 0.27 | 0.65 | 0.38 |
| 78 | 4.88 | Cl 96% | 0.20 | 1.47 | 1.38 | 1.02 |
| 79 | 4.95 | Cr 54% | 0.03 | 0.76 | 0.53 | 0.44 |
| 80 | 4.95 | Cl 79% | 0.03 | 0.76 | 0.53 | 0.44 |
| 81 | 5.15 | Cl 91% | 0.39 | 0.11 | 1.08 | 0.53 |
| 82 | 5.16 | Cl 91% | 0.41 | 1.14 | 0.09 | 0.55 |
| 83 | 5.45 | Cl 86% | 0.24 | 0.91 | 0.45 | 0.53 |
| 84 | 5.46 | Cl 86% | 0.30 | 0.94 | 0.45 | 0.56 |
| 85 | 5.59 | Cl 87% | 0.42 | 0.08 | 0.76 | 0.42 |
| 86 | 5.85 | Cl 69% | 0.13 | 0.26 | −0.08 | 0.10 |
| 87 | 5.87 | Cl 68% | 0.22 | −0.17 | 0.10 | 0.05 |
| 88 | 5.88 | Cl 68% | 0.24 | −0.20 | 0.10 | 0.05 |
| 89 | 5.89 | Cl 68% | 0.19 | 0.33 | −0.07 | 0.15 |
| 90 | 6.19 | Cl 57% | 0.12 | −0.25 | −0.39 | −0.17 |
| 91 | 6.20 | Cl 57% | 0.10 | −0.39 | −0.23 | −0.17 |
| 92 | 6.28 | Cl 65% | 0.15 | −0.05 | −0.08 | 0.01 |
| 93 | 7.44 | Cl 100% | 0.15 | 0.69 | 0.71 | 0.52 |
| 94 | 7.46 | Cl 100% | 0.15 | 0.73 | 0.64 | 0.51 |
| 95 | 7.49 | Cl 99% | 0.20 | 0.56 | 0.68 | 0.48 |
| 96 | 7.50 | Cl 99% | 0.20 | 0.56 | 0.68 | 0.48 |
| 97 | 7.53 | Cl 99% | 0.24 | 0.66 | 0.76 | 0.55 |
| 98 | 7.68 | Cl 99% | 0.14 | 1.15 | 0.49 | 0.60 |
| 99 | 7.80 | Cl 99% | 0.15 | 0.64 | 1.06 | 0.62 |
| 100 | 7.80 | Cl 99% | 0.15 | 0.64 | 1.06 | 0.62 |
| 101 | 7.86 | Cl 99% | 0.12 | 0.92 | 0.74 | 0.59 |
| 102 | 7.89 | Cl 99% | 0.12 | 0.66 | 1.01 | 0.60 |
| 103 | 7.91 | Cl 99% | 0.19 | 1.01 | 0.98 | 0.73 |
| 104 | 7.91 | Cl 99% | 0.19 | 1.01 | 0.98 | 0.73 |
| 105 | 8.01 | Cl 98% | 0.24 | 1.08 | 0.42 | 0.58 |
| 106 | 8.04 | Cl 99% | 0.19 | 0.16 | 1.09 | 0.48 |
| 107 | 8.19 | Cl 98% | 0.26 | 0.90 | 0.40 | 0.52 |
| 108 | 8.19 | Cl 98% | 0.26 | 0.85 | 0.47 | 0.52 |
| 109 | 8.94 | Cl 99% | 0.20 | 0.49 | 0.27 | 0.32 |
| 110 | 8.96 | Cl 99% | 0.19 | 0.41 | 0.41 | 0.34 |
| 111 | 8.97 | Cl 99% | 0.20 | 0.39 | 0.46 | 0.35 |
| 112 | 8.97 | Cl 100% | 0.29 | 0.40 | 0.39 | 0.36 |
| 113 | 9.10 | Cl 98% | 0.14 | 0.59 | 0.59 | 0.44 |
| 114 | 9.11 | Cl 99% | 0.18 | 0.61 | 0.56 | 0.45 |
| 115 | 9.14 | Cl 89% | 0.11 | 0.55 | 0.83 | 0.50 |
| 116 | 9.18 | Cl 62% | 0.18 | 0.84 | 0.92 | 0.65 |
| 117 | 9.20 | Cl 71% | 0.07 | 0.85 | 0.82 | 0.58 |
| 118 | 9.25 | Cr 52% | 0.19 | 0.97 | 0.93 | 0.70 |
| 119 | 9.26 | Cl 52% | 0.19 | 0.89 | 0.95 | 0.68 |
| 120 | 9.28 | Cl 78% | 0.12 | 0.77 | 0.79 | 0.56 |
| 121 | 9.77 | Cr 57% | 0.09 | 1.10 | 0.45 | 0.55 |
| 122 | 9.79 | Cr 58% | 0.13 | 0.45 | 1.10 | 0.56 |
| 123 | 9.88 | Cr 51% | 0.19 | 0.96 | 0.52 | 0.56 |
| 124 | 9.88 | Cr 51% | 0.19 | 0.96 | 0.52 | 0.56 |
| 125 | 9.90 | Cl 50% | 0.18 | 0.61 | 0.98 | 0.59 |
| 126 | 10.25 | Cr 53% | 0.10 | 0.46 | 0.87 | 0.48 |
| 127 | 10.30 | Cr 53% | 0.11 | 0.44 | 0.85 | 0.47 |
| 128 | 10.46 | Cr 54% | 0.12 | 0.72 | 0.43 | 0.42 |
| 129 | 10.60 | Cr 56% | 0.17 | 0.77 | 0.35 | 0.43 |
| 130 | 10.60 | Cr 56% | 0.16 | 0.33 | 0.78 | 0.42 |
| 131 | 10.98 | Cr 60% | 0.08 | 0.25 | 0.94 | 0.42 |
| 132 | 11.11 | Cr 55% | 0.09 | 0.21 | 0.72 | 0.34 |
| 133 | 11.12 | Cl 95% | 0.14 | 0.11 | 0.29 | 0.18 |
| 134 | 11.12 | Cl 64% | 0.14 | 0.11 | 0.29 | 0.18 |
| 135 | 11.14 | Cl 97% | 0.16 | 0.10 | 0.20 | 0.16 |
| 136 | 11.14 | Cl 75% | 0.16 | 0.10 | 0.20 | 0.16 |
| 137 | 11.18 | Cl 99% | 0.21 | 0.07 | 0.06 | 0.12 |
| 138 | 11.25 | Cr 62% | 0.10 | 0.72 | 0.33 | 0.38 |
| 139 | 11.26 | Cr 59% | 0.03 | 0.87 | 0.22 | 0.37 |
| 140 | 11.28 | Cr 61% | 0.15 | 0.86 | 0.25 | 0.42 |
| 141 | 11.36 | Cr 61% | 0.11 | 0.43 | 0.61 | 0.39 |
| 142 | 11.40 | Cr 60% | 0.15 | 0.67 | 0.38 | 0.40 |
| 143 | 11.42 | Cr 62% | 0.16 | 0.52 | 0.58 | 0.42 |
| 144 | 11.93 | Cr 49% | 0.03 | 0.57 | 0.56 | 0.39 |
| 145 | 11.95 | Cl 74% | 0.14 | 0.03 | −0.02 | 0.05 |
| 146 | 11.98 | Cl 74% | 0.17 | 0.03 | 0.02 | 0.08 |
| 147 | 12.07 | Cl 72% | 0.18 | 0.04 | −0.03 | 0.06 |
| 148 | 12.10 | Cl 74% | 0.24 | 0.01 | 0.08 | 0.11 |
| 149 | 12.11 | Cl 72% | 0.15 | 0.03 | 0.01 | 0.06 |
| 150 | 12.16 | Cl 74% | 0.25 | 0.05 | 0.07 | 0.12 |
| 151 | 12.23 | Cl 71% | 0.14 | 0.05 | 0.07 | 0.09 |
| 152 | 12.34 | Cl 73% | 0.34 | 0.10 | 0.06 | 0.17 |
| 153 | 12.35 | Cl 73% | 0.32 | 0.09 | 0.07 | 0.16 |
| 154 | 12.38 | Cl 73% | 0.35 | 0.14 | 0.07 | 0.19 |
| 155 | 12.50 | Cl 71% | 0.21 | 0.08 | 0.08 | 0.12 |
| 156 | 12.59 | Cl 66% | 0.30 | 0.24 | 0.21 | 0.25 |

Over the whole mesh, with the branches numbered by frequency at each wave vector:

| Branch | Range (THz) | Mean γ | Its standard deviation | Heat capacity at 300 K (k) | Mostly |
| --- | --- | --- | --- | --- | --- |
| 1 | 0.17 to 0.48 | 2.85 | 0.47 | 1.000 | Cl 61% |
| 2 | 0.21 to 0.51 | 3.04 | 0.47 | 1.000 | Cl 61% |
| 3 | 0.31 to 0.60 | 3.27 | 0.36 | 0.999 | Cl 71% |
| 4 | 0.53 to 0.61 | 3.51 | 0.28 | 0.999 | Cl 73% |
| 5 | 0.57 to 0.70 | 3.51 | 0.37 | 0.999 | Cl 74% |
| 6 | 0.59 to 0.72 | 3.29 | 0.36 | 0.999 | Cl 72% |
| 7 | 0.63 to 0.83 | 3.25 | 0.42 | 0.999 | Cl 70% |
| 8 | 0.70 to 0.86 | 3.23 | 0.32 | 0.999 | Cl 70% |
| 9 | 0.72 to 0.94 | 3.26 | 0.30 | 0.998 | Cl 72% |
| 10 | 0.80 to 0.98 | 3.34 | 0.28 | 0.998 | Cl 72% |
| 11 | 0.82 to 1.03 | 3.28 | 0.44 | 0.998 | Cl 72% |
| 12 | 0.87 to 1.07 | 3.30 | 0.40 | 0.998 | Cl 73% |
| 13 | 0.98 to 1.10 | 3.31 | 0.39 | 0.998 | Cl 74% |
| 14 | 1.02 to 1.13 | 3.07 | 0.26 | 0.998 | Cl 74% |
| 15 | 1.04 to 1.17 | 3.08 | 0.27 | 0.997 | Cl 74% |
| 16 | 1.05 to 1.19 | 3.21 | 0.26 | 0.997 | Cl 73% |
| 17 | 1.11 to 1.21 | 3.25 | 0.30 | 0.997 | Cl 74% |
| 18 | 1.12 to 1.24 | 3.33 | 0.31 | 0.997 | Cl 77% |
| 19 | 1.19 to 1.28 | 3.27 | 0.44 | 0.997 | Cl 78% |
| 20 | 1.21 to 1.32 | 3.25 | 0.26 | 0.997 | Cl 78% |
| 21 | 1.23 to 1.36 | 3.27 | 0.32 | 0.996 | Cl 82% |
| 22 | 1.29 to 1.41 | 3.17 | 0.28 | 0.996 | Cl 83% |
| 23 | 1.34 to 1.49 | 3.11 | 0.42 | 0.996 | Cl 81% |
| 24 | 1.40 to 1.51 | 3.20 | 0.32 | 0.996 | Cl 85% |
| 25 | 1.43 to 1.57 | 2.97 | 0.36 | 0.995 | Cl 84% |
| 26 | 1.48 to 1.59 | 2.96 | 0.43 | 0.995 | Cl 82% |
| 27 | 1.51 to 1.62 | 2.98 | 0.33 | 0.995 | Cl 80% |
| 28 | 1.52 to 1.69 | 2.90 | 0.44 | 0.994 | Cl 79% |
| 29 | 1.65 to 1.85 | 2.00 | 0.42 | 0.994 | Cl 75% |
| 30 | 1.69 to 1.97 | 1.64 | 0.30 | 0.993 | Cl 73% |
| 31 | 1.80 to 2.18 | 1.30 | 0.30 | 0.991 | Cl 73% |
| 32 | 1.91 to 2.32 | 1.09 | 0.13 | 0.990 | Cl 71% |
| 33 | 2.21 to 2.50 | 1.01 | 0.11 | 0.989 | Cl 76% |
| 34 | 2.34 to 2.72 | 0.95 | 0.14 | 0.986 | Cl 72% |
| 35 | 2.51 to 2.90 | 0.78 | 0.21 | 0.984 | Cl 75% |
| 36 | 2.60 to 2.92 | 0.57 | 0.25 | 0.983 | Cl 86% |
| 37 | 2.90 to 2.94 | 0.35 | 0.09 | 0.982 | Cl 97% |
| 38 | 2.91 to 2.97 | 0.42 | 0.15 | 0.982 | Cl 94% |
| 39 | 2.95 to 3.02 | 0.46 | 0.10 | 0.981 | Cl 96% |
| 40 | 3.00 to 3.08 | 0.49 | 0.05 | 0.981 | Cl 92% |
| 41 | 3.01 to 3.11 | 0.63 | 0.07 | 0.980 | Cl 92% |
| 42 | 3.07 to 3.13 | 0.62 | 0.05 | 0.980 | Cl 96% |
| 43 | 3.09 to 3.17 | 0.62 | 0.04 | 0.979 | Cl 96% |
| 44 | 3.11 to 3.19 | 0.62 | 0.04 | 0.979 | Cl 95% |
| 45 | 3.13 to 3.27 | 0.72 | 0.11 | 0.978 | Cl 90% |
| 46 | 3.15 to 3.42 | 0.83 | 0.16 | 0.977 | Cl 90% |
| 47 | 3.19 to 3.50 | 0.81 | 0.18 | 0.976 | Cl 88% |
| 48 | 3.31 to 3.50 | 0.73 | 0.16 | 0.975 | Cl 92% |
| 49 | 3.41 to 3.52 | 0.60 | 0.21 | 0.975 | Cl 89% |
| 50 | 3.44 to 3.54 | 0.55 | 0.24 | 0.975 | Cl 88% |
| 51 | 3.48 to 3.55 | 0.38 | 0.18 | 0.974 | Cl 83% |
| 52 | 3.50 to 3.61 | 0.42 | 0.19 | 0.974 | Cl 83% |
| 53 | 3.52 to 3.64 | 0.43 | 0.21 | 0.973 | Cl 82% |
| 54 | 3.55 to 3.65 | 0.42 | 0.24 | 0.973 | Cl 80% |
| 55 | 3.60 to 3.68 | 0.18 | 0.14 | 0.972 | Cl 77% |
| 56 | 3.63 to 3.72 | 0.22 | 0.16 | 0.972 | Cl 76% |
| 57 | 3.65 to 3.79 | 0.34 | 0.22 | 0.971 | Cl 78% |
| 58 | 3.70 to 3.81 | 0.28 | 0.08 | 0.971 | Cl 78% |
| 59 | 3.71 to 3.84 | 0.46 | 0.27 | 0.970 | Cl 81% |
| 60 | 3.73 to 3.85 | 0.45 | 0.24 | 0.970 | Cl 81% |
| 61 | 3.74 to 3.87 | 0.50 | 0.24 | 0.970 | Cl 82% |
| 62 | 3.77 to 3.92 | 0.40 | 0.20 | 0.969 | Cl 80% |
| 63 | 3.82 to 3.94 | 0.40 | 0.18 | 0.969 | Cl 81% |
| 64 | 3.85 to 3.97 | 0.35 | 0.14 | 0.968 | Cl 79% |
| 65 | 3.88 to 4.00 | 0.34 | 0.10 | 0.967 | Cl 79% |
| 66 | 3.93 to 4.09 | 0.41 | 0.15 | 0.967 | Cl 79% |
| 67 | 3.95 to 4.15 | 0.59 | 0.16 | 0.966 | Cl 84% |
| 68 | 3.97 to 4.17 | 0.63 | 0.13 | 0.964 | Cl 82% |
| 69 | 4.14 to 4.20 | 0.67 | 0.07 | 0.964 | Cl 82% |
| 70 | 4.15 to 4.23 | 0.70 | 0.06 | 0.963 | Cl 82% |
| 71 | 4.16 to 4.28 | 0.65 | 0.07 | 0.963 | Cl 81% |
| 72 | 4.18 to 4.33 | 0.68 | 0.10 | 0.962 | Cl 85% |
| 73 | 4.28 to 4.38 | 0.75 | 0.06 | 0.961 | Cl 92% |
| 74 | 4.32 to 4.44 | 0.75 | 0.10 | 0.960 | Cl 90% |
| 75 | 4.41 to 4.56 | 0.74 | 0.16 | 0.958 | Cl 86% |
| 76 | 4.46 to 4.62 | 0.65 | 0.23 | 0.957 | Cl 82% |
| 77 | 4.56 to 4.77 | 0.70 | 0.26 | 0.955 | Cl 83% |
| 78 | 4.62 to 4.96 | 0.63 | 0.32 | 0.953 | Cl 80% |
| 79 | 4.81 to 5.32 | 0.43 | 0.20 | 0.947 | Cl 74% |
| 80 | 5.02 to 5.34 | 0.48 | 0.12 | 0.944 | Cl 78% |
| 81 | 5.18 to 5.42 | 0.53 | 0.07 | 0.942 | Cl 82% |
| 82 | 5.25 to 5.45 | 0.55 | 0.08 | 0.941 | Cl 83% |
| 83 | 5.33 to 5.49 | 0.52 | 0.10 | 0.940 | Cl 81% |
| 84 | 5.39 to 5.58 | 0.46 | 0.11 | 0.938 | Cl 76% |
| 85 | 5.58 to 5.72 | 0.25 | 0.13 | 0.936 | Cl 80% |
| 86 | 5.59 to 5.75 | 0.22 | 0.10 | 0.934 | Cl 78% |
| 87 | 5.61 to 5.83 | 0.11 | 0.10 | 0.932 | Cl 71% |
| 88 | 5.82 to 6.08 | −0.01 | 0.10 | 0.929 | Cl 64% |
| 89 | 5.87 to 6.15 | −0.05 | 0.09 | 0.926 | Cl 63% |
| 90 | 5.99 to 6.20 | −0.02 | 0.07 | 0.924 | Cl 64% |
| 91 | 6.09 to 6.27 | −0.05 | 0.06 | 0.923 | Cl 62% |
| 92 | 6.14 to 6.29 | −0.02 | 0.04 | 0.922 | Cl 64% |
| 93 | 7.43 to 7.49 | 0.51 | 0.01 | 0.889 | Cl 100% |
| 94 | 7.45 to 7.50 | 0.51 | 0.01 | 0.889 | Cl 99% |
| 95 | 7.48 to 7.52 | 0.50 | 0.02 | 0.888 | Cl 99% |
| 96 | 7.50 to 7.53 | 0.53 | 0.03 | 0.888 | Cl 99% |
| 97 | 7.53 to 7.66 | 0.52 | 0.02 | 0.886 | Cl 99% |
| 98 | 7.63 to 7.70 | 0.57 | 0.02 | 0.883 | Cl 99% |
| 99 | 7.69 to 7.80 | 0.60 | 0.01 | 0.882 | Cl 99% |
| 100 | 7.70 to 7.84 | 0.61 | 0.01 | 0.880 | Cl 99% |
| 101 | 7.85 to 7.87 | 0.60 | 0.03 | 0.878 | Cl 99% |
| 102 | 7.85 to 7.91 | 0.58 | 0.04 | 0.877 | Cl 99% |
| 103 | 7.88 to 7.98 | 0.58 | 0.04 | 0.876 | Cl 99% |
| 104 | 7.91 to 7.99 | 0.61 | 0.05 | 0.876 | Cl 99% |
| 105 | 7.96 to 8.05 | 0.61 | 0.04 | 0.874 | Cl 99% |
| 106 | 8.02 to 8.08 | 0.54 | 0.03 | 0.873 | Cl 99% |
| 107 | 8.07 to 8.21 | 0.54 | 0.02 | 0.870 | Cl 99% |
| 108 | 8.08 to 8.25 | 0.52 | 0.01 | 0.869 | Cl 99% |
| 109 | 8.94 to 8.94 | 0.33 | 0.01 | 0.846 | Cl 100% |
| 110 | 8.94 to 8.95 | 0.33 | 0.01 | 0.845 | Cl 99% |
| 111 | 8.95 to 8.96 | 0.34 | 0.00 | 0.845 | Cl 100% |
| 112 | 8.95 to 9.01 | 0.35 | 0.01 | 0.845 | Cl 100% |
| 113 | 9.05 to 9.14 | 0.45 | 0.02 | 0.841 | Cl 97% |
| 114 | 9.08 to 9.15 | 0.47 | 0.02 | 0.840 | Cl 95% |
| 115 | 9.14 to 9.19 | 0.51 | 0.01 | 0.838 | Cl 90% |
| 116 | 9.19 to 9.21 | 0.56 | 0.04 | 0.838 | Cl 81% |
| 117 | 9.20 to 9.25 | 0.66 | 0.03 | 0.837 | Cl 60% |
| 118 | 9.24 to 9.26 | 0.70 | 0.01 | 0.836 | Cl 51% |
| 119 | 9.25 to 9.27 | 0.66 | 0.01 | 0.836 | Cl 57% |
| 120 | 9.26 to 9.28 | 0.63 | 0.03 | 0.835 | Cl 65% |
| 121 | 9.76 to 9.80 | 0.55 | 0.01 | 0.819 | Cr 55% |
| 122 | 9.80 to 9.86 | 0.56 | 0.02 | 0.817 | Cr 52% |
| 123 | 9.84 to 9.91 | 0.57 | 0.02 | 0.816 | Cr 50% |
| 124 | 9.85 to 9.97 | 0.55 | 0.02 | 0.815 | Cr 51% |
| 125 | 9.92 to 10.43 | 0.47 | 0.04 | 0.804 | Cr 54% |
| 126 | 10.13 to 10.45 | 0.46 | 0.03 | 0.801 | Cr 54% |
| 127 | 10.33 to 10.47 | 0.46 | 0.02 | 0.798 | Cr 54% |
| 128 | 10.41 to 10.49 | 0.45 | 0.02 | 0.796 | Cr 54% |
| 129 | 10.61 to 10.88 | 0.41 | 0.01 | 0.787 | Cr 58% |
| 130 | 10.61 to 10.96 | 0.41 | 0.02 | 0.784 | Cr 58% |
| 131 | 10.85 to 11.05 | 0.41 | 0.02 | 0.778 | Cr 59% |
| 132 | 10.99 to 11.12 | 0.38 | 0.05 | 0.776 | Cr 57% |
| 133 | 11.01 to 11.13 | 0.23 | 0.14 | 0.774 | Cl 72% |
| 134 | 11.11 to 11.14 | 0.12 | 0.06 | 0.773 | Cl 92% |
| 135 | 11.13 to 11.16 | 0.13 | 0.06 | 0.773 | Cl 91% |
| 136 | 11.13 to 11.18 | 0.17 | 0.08 | 0.772 | Cl 86% |
| 137 | 11.16 to 11.20 | 0.18 | 0.09 | 0.771 | Cl 85% |
| 138 | 11.16 to 11.25 | 0.36 | 0.05 | 0.770 | Cr 55% |
| 139 | 11.22 to 11.29 | 0.39 | 0.01 | 0.768 | Cr 60% |
| 140 | 11.25 to 11.34 | 0.40 | 0.01 | 0.767 | Cr 60% |
| 141 | 11.33 to 11.40 | 0.39 | 0.01 | 0.765 | Cr 61% |
| 142 | 11.35 to 11.44 | 0.41 | 0.01 | 0.764 | Cr 60% |
| 143 | 11.40 to 11.65 | 0.42 | 0.00 | 0.761 | Cr 60% |
| 144 | 11.53 to 11.97 | 0.35 | 0.10 | 0.750 | Cl 47% |
| 145 | 11.96 to 12.04 | 0.08 | 0.01 | 0.742 | Cl 73% |
| 146 | 11.98 to 12.06 | 0.08 | 0.03 | 0.741 | Cl 72% |
| 147 | 12.04 to 12.10 | 0.08 | 0.01 | 0.740 | Cl 73% |
| 148 | 12.05 to 12.11 | 0.07 | 0.01 | 0.739 | Cl 72% |
| 149 | 12.11 to 12.19 | 0.12 | 0.03 | 0.736 | Cl 72% |
| 150 | 12.16 to 12.22 | 0.11 | 0.02 | 0.735 | Cl 72% |
| 151 | 12.22 to 12.39 | 0.17 | 0.05 | 0.731 | Cl 70% |
| 152 | 12.35 to 12.40 | 0.16 | 0.01 | 0.729 | Cl 72% |
| 153 | 12.35 to 12.43 | 0.16 | 0.02 | 0.728 | Cl 72% |
| 154 | 12.38 to 12.45 | 0.16 | 0.02 | 0.727 | Cl 72% |
| 155 | 12.44 to 12.50 | 0.14 | 0.02 | 0.725 | Cl 71% |
| 156 | 12.45 to 12.68 | 0.19 | 0.02 | 0.723 | Cl 71% |

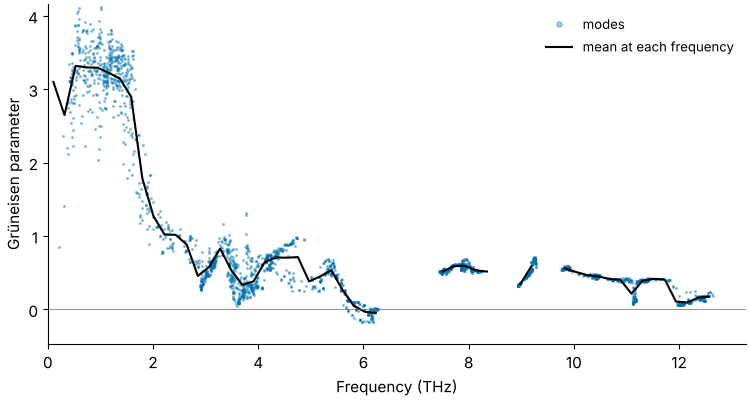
The volume Grüneisen parameters of 2,500 modes of S5 picked at random from the mesh, of which 0 lie outside the plot. A positive one softens as the crystal swells. Modes with a negative one hold 2.2% of the heat capacity at 300 K.

#### Expansion to first order

Warming at a fixed cell builds up a thermal pressure, positive in compression, whose slope with temperature is Σ c·γᵢ/V over the modes, where c is a mode's heat capacity. Letting the cell yield turns that into α = S·Σ c·γ/V. At 300 K, Cv = 2.7197 k per atom and V = 27.487 Å³ per atom, so Cv/V = 1.3661 MPa/K.

| Direction | γ, weighted by heat capacity | Thermal pressure's slope (MPa/K) | α (10⁻⁶/K) |
| --- | --- | --- | --- |
| xx | 1.075 | 1.468 | 71.47 |
| yy | 1.004 | 1.371 | 21.95 |
| zz | 0.994 | 1.358 | 20.76 |
| yz | 0.000 | 0.000 | 0.00 |
| xz | −0.032 | −0.044 | −24.21 |
| xy | 0.000 | 0.000 | 0.00 |

The first three add up to a volume coefficient of 114.2×10⁻⁶/K, and the shears are engineering strains. The tensor's principal values are 18.0, 21.9, 74.2×10⁻⁶/K. Zero-point motion alone swells the static cell by 0.74% in volume. The heat capacity at constant pressure adds T·V·α·C·α, which is 0.0981 k per atom at 300 K.

| T (K) | γ = αBV/Cv | α along a (10⁻⁶/K) | along b | along c | α volume | Volume over the static one (%) | Cp (J/(K mol of atoms)) |
| --- | --- | --- | --- | --- | --- | --- | --- |
| 30 | 2.952 | 51.57 | 8.64 | 7.31 | 67.36 | 0.839 | 4.755 |
| 40 | 2.494 | 57.40 | 10.52 | 9.27 | 77.02 | 0.911 | 6.448 |
| 50 | 2.170 | 60.82 | 12.00 | 10.79 | 83.44 | 0.992 | 8.038 |
| 75 | 1.705 | 65.18 | 14.73 | 13.60 | 93.33 | 1.214 | 11.476 |
| 100 | 1.461 | 67.28 | 16.70 | 15.62 | 99.43 | 1.455 | 14.303 |
| 125 | 1.316 | 68.56 | 18.17 | 17.11 | 103.68 | 1.710 | 16.589 |
| 150 | 1.226 | 69.43 | 19.26 | 18.21 | 106.73 | 1.973 | 18.388 |
| 200 | 1.125 | 70.49 | 20.66 | 19.63 | 110.62 | 2.517 | 20.873 |
| 250 | 1.074 | 71.10 | 21.46 | 20.44 | 112.83 | 3.076 | 22.413 |
| 300 | 1.045 | 71.46 | 21.95 | 20.93 | 114.17 | 3.644 | 23.428 |
| 350 | 1.028 | 71.70 | 22.26 | 21.24 | 115.04 | 4.217 | 24.143 |
| 400 | 1.016 | 71.86 | 22.47 | 21.46 | 115.62 | 4.794 | 24.678 |

Under 30 K the mesh is too coarse for the few modes that count. By 450 K the strain from warming has passed 1.7% in the mean or 3% in one direction, and a theory of first order gives no value.

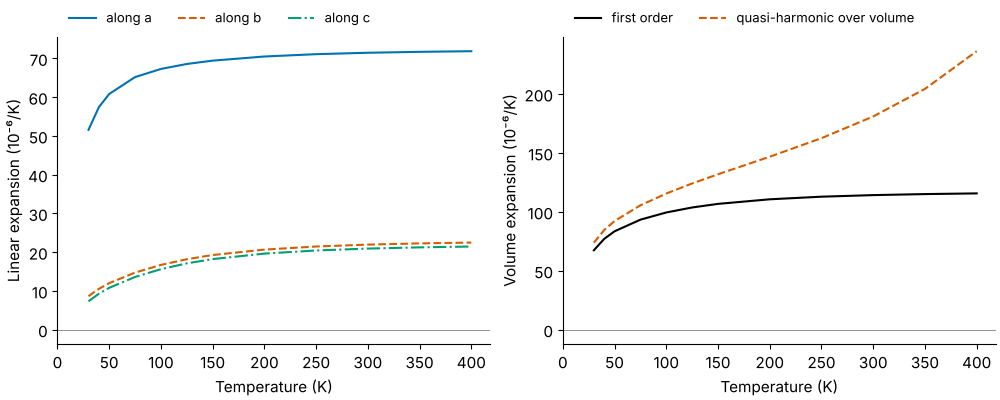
The coefficients of thermal expansion of S5, along the conventional cell's axes to first order (left) and of its volume (right). The first-order curves end before the strain from warming passes 1.7% in the mean or 3% in one direction. The quasi-harmonic curve ends where its least free energy leaves the volumes in the fit, or at 1,000 K.

#### The quasi-harmonic approximation over volume

At each of these volumes the cell's shape and the atoms were relaxed in the static potential, and the phonons were calculated again. Energies are in meV per atom, the static one being measured from the static minimum.

| Change (%) | Volume (Å³/atom) | Static energy | Static pressure (GPa) | Lowest mode (THz) | Mean (THz) | Phonons' free energy at 0 K | 300 K | 600 K | 900 K | In the fit |
| --- | --- | --- | --- | --- | --- | --- | --- | --- | --- | --- |
| −3.5 | 26.525 | 1.48 | 0.520 | 0.20 | 6.024 | 37.37 | −20.26 | −154.17 | −327.32 | yes |
| −2.0 | 26.937 | 0.46 | 0.276 | 0.19 | 5.979 | 37.09 | −21.45 | −156.48 | −330.77 | yes |
| −1.0 | 27.212 | 0.11 | 0.132 | 0.18 | 5.952 | 36.92 | −22.24 | −158.02 | −333.07 | yes |
| 0.0 | 27.487 | 0.00 | 0.000 | 0.17 | 5.925 | 36.76 | −23.04 | −159.57 | −335.39 | yes |
| 1.0 | 27.762 | 0.10 | −0.119 | 0.16 | 5.901 | 36.61 | −23.81 | −161.07 | −337.63 | yes |
| 2.0 | 28.036 | 0.40 | −0.225 | 0.15 | 5.878 | 36.46 | −24.59 | −162.60 | −339.91 | yes |
| 3.5 | 28.449 | 1.16 | −0.361 | 0.13 | 5.846 | 36.26 | −25.76 | −164.90 | −343.36 | yes |
| 5.0 | 28.861 | 2.24 | −0.471 | 0.11 | 5.818 | 36.09 | −26.90 | −167.15 | −346.72 | yes |
| 7.0 | 29.411 | 4.05 | −0.579 | 0.07 | 5.787 | 35.90 | −28.36 | −170.03 | −351.01 | yes |
| 9.5 | 30.098 | 6.72 | −0.655 | 0.06i | 5.759 | 35.72 | −29.95 | −173.03 | −355.39 | no |

Modes that are imaginary or under 0.1 THz are left out of the sums, and take their entropy with them. So the fit uses the longest run of volumes round the static one in which a real lowest mode keeps a third of its frequency, the share that is left out changes by under 0.05%, the cell relaxed, and the results lie on smooth curves.

The static energy is fitted by a third-order Birch–Murnaghan curve, which gives the calculated pressures within 0.01 GPa, and the phonons' free energy by a parabola, which misses it at 300 K by at most 0.020 meV per atom. Their sum F is least at the equilibrium volume. There B = V·∂²F/∂V², α = (∂s/∂V)/B with s the entropy, and Cp = Cv + T·V·B·α².

| T (K) | Volume (Å³/atom) | B (GPa) | α volume (10⁻⁶/K) | The same to first order | Cp (J/(K mol of atoms)) |
| --- | --- | --- | --- | --- | --- |
| 0 | 27.6842 | 12.1 | 0.0 | 0.0 | 0.000 |
| 50 | 27.7628 | 11.6 | 92.2 | 83.4 | 8.099 |
| 75 | 27.8321 | 11.3 | 105.5 | 93.3 | 11.550 |
| 100 | 27.9093 | 10.9 | 115.5 | 99.4 | 14.399 |
| 125 | 27.9930 | 10.6 | 124.1 | 103.7 | 16.713 |
| 150 | 28.0825 | 10.2 | 131.9 | 106.7 | 18.543 |
| 200 | 28.2787 | 9.4 | 146.7 | 110.6 | 21.113 |
| 250 | 28.4981 | 8.6 | 162.5 | 112.8 | 22.781 |
| 300 | 28.7434 | 7.8 | 180.9 | 114.2 | 23.985 |
| 350 | 29.0212 | 6.9 | 204.3 | 115.0 | 24.982 |
| 400 | 29.3408 | 5.9 | 236.3 | 115.6 | 25.948 |

By 450 K the least free energy has left the volumes in the fit, and no value is given.

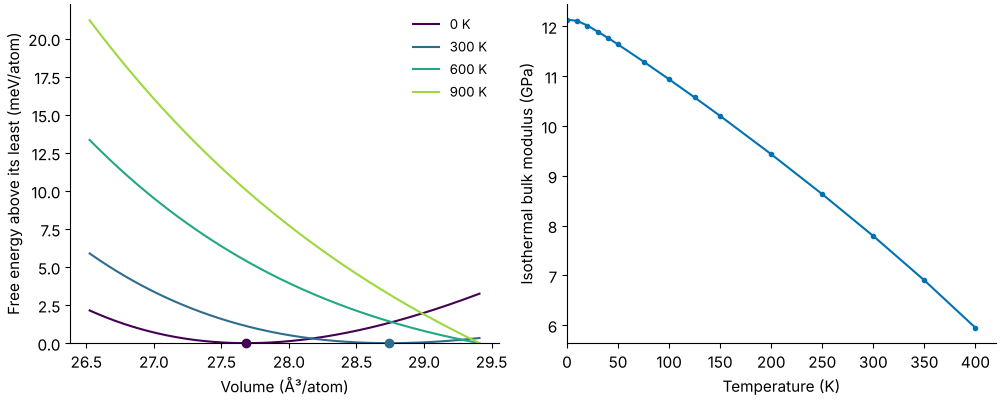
The fitted quasi-harmonic free energy of S5 against volume, each curve measured from its own lowest value, with a dot on each minimum that lies inside the range (left). The bulk modulus is the curvature at the minimum (right).

#### Error bars

The first-order calculation was repeated with a supercell of 780 atoms, a mesh of 6×4×4 and strains of ±1.0%. Its lowest mode is 0.25 THz. At 300 K the two runs give the following.

| Run | α along a (10⁻⁶/K) | along b | along c | α volume | γ = αBV/Cv | Static B (GPa) | Cp (J/(K mol of atoms)) | Entropy (J/(K mol of atoms)) |
| --- | --- | --- | --- | --- | --- | --- | --- | --- |
| Main | 71.46 | 21.95 | 20.93 | 114.17 | 1.05 | 12.51 | 23.43 | 34.88 |
| Repeated | 71.75 | 22.06 | 21.05 | 114.72 | 1.05 | 12.53 | 23.44 | 34.88 |

The fit over volume was repeated without an outer volume.

| Fit | B (GPa) | α volume (10⁻⁶/K) |
| --- | --- | --- |
| All volumes | 7.79 | 180.90 |
| Without the smallest | 7.79 | 180.60 |
| Without the largest | 7.84 | 182.63 |

| Value | Source | Arithmetic | Change |
| --- | --- | --- | --- |
| Volume expansion, first order (10⁻⁶/K) | supercell, mesh and strain | 114.72 − 114.17 | 0.55 |
| Volume expansion, first order (10⁻⁶/K) | the two theories | 180.90 − 114.17 | 66.73 |
| Volume expansion, quasi-harmonic over volume (10⁻⁶/K) | the two theories | 114.17 − 180.90 | −66.73 |
| Volume expansion, quasi-harmonic over volume (10⁻⁶/K) | the fit's range | 182.63 − 180.90 | 1.73 |
| Grüneisen parameter, αBV/Cv | supercell, mesh and strain | 1.05 − 1.05 | 0.00 |
| Grüneisen parameter, αBV/Cv | the two theories | 66.73 × 0.0092, which is BV/Cv in 10⁶ K | 0.61 |
| Cp (J/(K mol of atoms)) | supercell, mesh and strain | 23.44 − 23.43 | 0.01 |
| Cp (J/(K mol of atoms)) | the expansion's bar | 2 × 66.73/114.17 × 0.82, which is Cp − Cv | 0.96 |
| Vibrational entropy (J/(K mol of atoms)) | supercell, mesh and strain | 34.88 − 34.88 | 0.00 |
| Static bulk modulus (GPa) | supercell, mesh and strain | 12.53 − 12.51 | 0.02 |
| Bulk modulus, quasi-harmonic over volume (GPa) | the fit's range | 7.84 − 7.79 | 0.05 |

A value's bar is the root of the sum of the squares of its changes, and at least one in the last place that is printed.

### The polymorph's values

| At 300 K | Value | Error bar | The bar covers |
| --- | --- | --- | --- |
| Volume expansion, first order (10⁻⁶/K) | 114.2 | ±66.7 | supercell, mesh and strain; the two theories |
| Volume expansion, quasi-harmonic over volume (10⁻⁶/K) | 180.9 | ±66.8 | the two theories; the fit's range |
| Grüneisen parameter, αBV/Cv | 1.05 | ±0.61 | supercell, mesh and strain; the two theories |
| Cp (J/(K mol of atoms)) | 23.43 | ±0.96 | supercell, mesh and strain; the expansion's bar |
| Vibrational entropy (J/(K mol of atoms)) | 34.88 | ±0.01 | supercell, mesh and strain |
| Static bulk modulus (GPa) | 12.5 | ±0.1 | supercell, mesh and strain |
| Bulk modulus, quasi-harmonic over volume (GPa) | 7.8 | ±0.1 | the fit's range |
| Cp (J/(g K)) | 0.528 | ±0.022 | supercell, mesh and strain; the expansion's bar |
| Debye temperature of the hot limit, from the mean square frequency (K) | 436 | not calculated | nothing |

The linear expansion of S5 at 300 K, to first order and in 10⁻⁶/K, is:

| Run | Along a | Along b | Along c | Least principal value | Middle | Greatest |
| --- | --- | --- | --- | --- | --- | --- |
| Main | 71.5 | 21.9 | 20.9 | 18.0 | 21.9 | 74.2 |
| Repeated with other settings | 71.8 | 22.1 | 21.0 | 18.8 | 22.1 | 73.9 |

As a test, six supercells were drawn from the harmonic phonons' own distribution of displacements, with zero-point motion. This is the rms force that the harmonic constants miss in them, as a share of the whole, at the first of 100, 300 and 600 K where it passes 40%. The test's supercell is smaller than the phonons', and has harmonic constants of its own. A large share need not shift an element's mean frequency much.

| T (K) | All atoms of S5 | Cl | Cr | Sn |
| --- | --- | --- | --- | --- |
| 300 | 48% | 55% | 21% | 49% |

No bar covers anharmonicity beyond the quasi-harmonic level or the functional's error. The potential has no spins, so magnetic order, its heat capacity and its coupling to the lattice are left out. In S5 48% of the rms force at 300 K isn't harmonic, so its values at that temperature and above are rough. No separate long-range electric term is added to the phonons, so the splitting of longitudinal from transverse optical modes is missing at Γ and rough near it. Values above room temperature assume that the phase survives.

The route over volume fits a parabola to the phonons' free energy and entropy. On the same volumes, other polynomials give:

| T (K) | Fit | Volume expansion (10⁻⁶/K) | Bulk modulus (GPa) |
| --- | --- | --- | --- |
| 400 | Parabola, as above | 236.3 | 5.9 |
| 400 | Cubic | 199.7 | 6.9 |
| 400 | Quartic | 165.5 | 8.2 |

So these quasi-harmonic values hang on the fit's order, which no bar covers. The higher orders also follow the noise more, so they don't replace the parabola's.

## Thermal conductivity of the lattice of polymorph S5

The phonons here are calculated in the learned interatomic potential that was used for the structure search.

Phonons carry heat in two ways. Each mode travels as a particle until it is scattered, which gives κ = Σ c·v·v·τ/V from its heat capacity c, group velocity v and lifetime τ. Where branches lie closer together than their widths, heat also passes between them like a wave. That second part, the coherence, comes from the terms of the Green–Kubo formula that join two different branches at one wave vector, each weighted by a Lorentzian of their difference in frequency with the sum of their widths. It is negligible in simple crystals, but its share grows with temperature, and it can dominate in large or soft cells. Both need the modes' widths, and so the cubic part of the energy.

### Polymorph S5

The structure (52 atoms in the primitive cell) is at rest in the potential, and its harmonic constants come from a supercell of 1560 atoms.

#### How anharmonic it is

Six supercells were drawn at each temperature from the harmonic phonons' own distribution of displacements, with zero-point motion and without modes under 0.3 THz. The measure is the rms of the force that the harmonic constants miss, over the rms of the whole force. The test's supercell is smaller than the phonons', and has harmonic constants of its own. Perturbation theory is taken here to be rough where that passes 0.4.

| T (K) | All atoms | Cl | Cr | Sn |
| --- | --- | --- | --- | --- |
| 100 | 0.269 | 0.315 | 0.139 | 0.277 |
| 300 | 0.483 | 0.551 | 0.211 | 0.489 |
| 600 | 0.550 | 0.602 | 0.259 | 0.588 |

#### Third-order force constants

Each atom of the primitive cell was moved by ±0.03 Å along each axis, together with each atom within 6.68 Å of it, in a supercell of 104 atoms. That took 87,552 supercells. From the force F on a third atom, Φ = −[F(+,+) − F(+,−) − F(−,+) + F(−,−)]/(4h²), where h is the step. The constants were kept for the 61,168 ordered sets of three atoms, the first in the primitive cell, that all lie within that range of one another. They should not depend on the order of the three, and averaging over the orders changed them by 0.41%. They should also sum to zero over any one atom, since moving the whole crystal costs nothing. The cut-off breaks that rule slightly, and restoring it changed them by 0.36%.

#### Widths

A mode decays into two others, or merges with one, at a rate given by the golden rule, and its width is that rate over 2π. The sum runs over a mesh of 80 wave vectors, of which 30 are distinct, with tetrahedra for the conservation of energy. Natural isotopes add a width that doesn't depend on temperature. Widths here are full widths in THz, and a lifetime is τ = 1/(2π × width). These are the optical modes at Γ. The rule fails for a mode that is wider than its frequency, and overstates the isotopes' width in a flat branch. No separate long-range electric term is added to the phonons, so the splitting of longitudinal from transverse optical modes is missing at Γ and rough near it.

| Mode | THz | Width at 100 K | 300 K | 600 K | From isotopes | Lifetime at 300 K (ps) |
| --- | --- | --- | --- | --- | --- | --- |
| 4 | 0.50 | 0.0544 | 0.1658 | 0.3320 | 0.0000 | 0.960 |
| 5 | 0.55 | 0.0606 | 0.1847 | 0.3699 | 0.0001 | 0.861 |
| 6 | 0.61 | 0.0489 | 0.1492 | 0.2989 | 0.0001 | 1.07 |
| 7 | 0.61 | 0.0517 | 0.1576 | 0.3156 | 0.0001 | 1.01 |
| 8 | 0.71 | 0.0258 | 0.0789 | 0.1582 | 0.0001 | 2.01 |
| 9 | 0.72 | 0.0612 | 0.1865 | 0.3736 | 0.0002 | 0.853 |
| 10 | 0.81 | 0.0499 | 0.1518 | 0.3041 | 0.0002 | 1.05 |
| 11 | 0.84 | 0.0575 | 0.1753 | 0.3510 | 0.0003 | 0.907 |
| 12 | 0.88 | 0.0523 | 0.1588 | 0.3179 | 0.0003 | 1.00 |
| 13 | 1.00 | 0.0710 | 0.2135 | 0.4272 | 0.0006 | 0.743 |
| 14 | 1.03 | 0.0651 | 0.1961 | 0.3924 | 0.0005 | 0.810 |
| 15 | 1.04 | 0.0592 | 0.1785 | 0.3573 | 0.0003 | 0.890 |
| 16 | 1.04 | 0.0611 | 0.1845 | 0.3693 | 0.0005 | 0.860 |
| 17 | 1.12 | 0.0576 | 0.1725 | 0.3450 | 0.0009 | 0.918 |
| 18 | 1.14 | 0.0627 | 0.1886 | 0.3774 | 0.0009 | 0.840 |
| 19 | 1.20 | 0.0405 | 0.1219 | 0.2441 | 0.0014 | 1.29 |
| 20 | 1.25 | 0.0622 | 0.1869 | 0.3739 | 0.0015 | 0.845 |
| 21 | 1.30 | 0.0673 | 0.2016 | 0.4033 | 0.0011 | 0.785 |
| 22 | 1.36 | 0.0602 | 0.1804 | 0.3608 | 0.0018 | 0.874 |
| 23 | 1.41 | 0.0747 | 0.2245 | 0.4492 | 0.0018 | 0.703 |
| 24 | 1.47 | 0.0738 | 0.2242 | 0.4490 | 0.0018 | 0.704 |
| 25 | 1.51 | 0.0682 | 0.2105 | 0.4221 | 0.0026 | 0.747 |
| 26 | 1.51 | 0.0867 | 0.2617 | 0.5237 | 0.0013 | 0.605 |
| 27 | 1.61 | 0.0228 | 0.0713 | 0.1434 | 0.0004 | 2.22 |
| 28 | 1.65 | 0.1055 | 0.3201 | 0.6409 | 0.0001 | 0.497 |
| 29 | 1.75 | 0.0459 | 0.1402 | 0.2812 | 0.0004 | 1.13 |
| 30 | 1.88 | 0.1053 | 0.3171 | 0.6348 | 0.0002 | 0.502 |
| 31 | 2.22 | 0.0204 | 0.0651 | 0.1314 | 0.0001 | 2.44 |
| 32 | 2.28 | 0.0141 | 0.0470 | 0.0956 | 0.0001 | 3.38 |
| 33 | 2.34 | 0.0428 | 0.1344 | 0.2704 | 0.0007 | 1.18 |
| 34 | 2.37 | 0.0261 | 0.0829 | 0.1673 | 0.0002 | 1.92 |
| 35 | 2.90 | 0.0206 | 0.0639 | 0.1285 | 0.0054 | 2.30 |
| 36 | 2.92 | 0.0233 | 0.0718 | 0.1441 | 0.0109 | 1.92 |
| 37 | 2.93 | 0.0381 | 0.1139 | 0.2279 | 0.0198 | 1.19 |
| 38 | 2.93 | 0.0127 | 0.0412 | 0.0834 | 0.0009 | 3.78 |
| 39 | 2.95 | 0.0273 | 0.0821 | 0.1643 | 0.0048 | 1.83 |
| 40 | 2.99 | 0.0096 | 0.0323 | 0.0657 | 0.0011 | 4.76 |
| 41 | 3.01 | 0.0140 | 0.0449 | 0.0907 | 0.0014 | 3.44 |
| 42 | 3.06 | 0.0360 | 0.1069 | 0.2137 | 0.0020 | 1.46 |
| 43 | 3.11 | 0.0370 | 0.1106 | 0.2213 | 0.0147 | 1.27 |
| 44 | 3.13 | 0.0577 | 0.1716 | 0.3431 | 0.0129 | 0.862 |
| 45 | 3.16 | 0.0260 | 0.0789 | 0.1579 | 0.0108 | 1.78 |
| 46 | 3.20 | 0.0179 | 0.0544 | 0.1090 | 0.0049 | 2.68 |
| 47 | 3.39 | 0.0141 | 0.0535 | 0.1104 | 0.0029 | 2.82 |
| 48 | 3.40 | 0.0119 | 0.0417 | 0.0853 | 0.0018 | 3.66 |
| 49 | 3.43 | 0.0176 | 0.0639 | 0.1313 | 0.0061 | 2.27 |
| 50 | 3.43 | 0.0160 | 0.0544 | 0.1110 | 0.0065 | 2.61 |
| 51 | 3.49 | 0.0202 | 0.0658 | 0.1333 | 0.0057 | 2.23 |
| 52 | 3.50 | 0.0198 | 0.0584 | 0.1166 | 0.0048 | 2.52 |
| 53 | 3.54 | 0.0109 | 0.0390 | 0.0800 | 0.0084 | 3.36 |
| 54 | 3.57 | 0.0211 | 0.0632 | 0.1266 | 0.0046 | 2.35 |
| 55 | 3.62 | 0.0279 | 0.0821 | 0.1640 | 0.0101 | 1.73 |
| 56 | 3.69 | 0.0119 | 0.0358 | 0.0717 | 0.0037 | 4.03 |
| 57 | 3.70 | 0.0193 | 0.0566 | 0.1130 | 0.0226 | 2.01 |
| 58 | 3.71 | 0.0143 | 0.0422 | 0.0844 | 0.0107 | 3.01 |
| 59 | 3.75 | 0.0075 | 0.0261 | 0.0533 | 0.0064 | 4.89 |
| 60 | 3.78 | 0.0084 | 0.0279 | 0.0567 | 0.0065 | 4.62 |
| 61 | 3.85 | 0.0205 | 0.0597 | 0.1191 | 0.0089 | 2.32 |
| 62 | 3.92 | 0.0117 | 0.0342 | 0.0682 | 0.0052 | 4.04 |
| 63 | 3.94 | 0.0165 | 0.0481 | 0.0959 | 0.0182 | 2.40 |
| 64 | 3.97 | 0.0250 | 0.0725 | 0.1446 | 0.0166 | 1.79 |
| 65 | 4.09 | 0.0161 | 0.0516 | 0.1041 | 0.0022 | 2.96 |
| 66 | 4.15 | 0.0106 | 0.0372 | 0.0759 | 0.0177 | 2.90 |
| 67 | 4.15 | 0.0126 | 0.0435 | 0.0887 | 0.0145 | 2.74 |
| 68 | 4.18 | 0.0126 | 0.0442 | 0.0902 | 0.0074 | 3.08 |
| 69 | 4.21 | 0.0110 | 0.0381 | 0.0778 | 0.0046 | 3.73 |
| 70 | 4.24 | 0.0078 | 0.0269 | 0.0548 | 0.0075 | 4.62 |
| 71 | 4.33 | 0.0154 | 0.0521 | 0.1058 | 0.0084 | 2.63 |
| 72 | 4.33 | 0.0086 | 0.0304 | 0.0622 | 0.0039 | 4.64 |
| 73 | 4.35 | 0.0182 | 0.0616 | 0.1252 | 0.0152 | 2.07 |
| 74 | 4.36 | 0.0097 | 0.0337 | 0.0687 | 0.0044 | 4.17 |
| 75 | 4.44 | 0.0116 | 0.0420 | 0.0859 | 0.0072 | 3.23 |
| 76 | 4.44 | 0.0140 | 0.0502 | 0.1026 | 0.0132 | 2.51 |
| 77 | 4.58 | 0.0141 | 0.0481 | 0.0979 | 0.0023 | 3.16 |
| 78 | 4.88 | 0.0226 | 0.0741 | 0.1501 | 0.0005 | 2.13 |
| 79 | 4.95 | 0.0067 | 0.0216 | 0.0437 | 0.0006 | 7.19 |
| 80 | 4.95 | 0.0103 | 0.0381 | 0.0783 | 0.0013 | 4.05 |
| 81 | 5.15 | 0.0136 | 0.0441 | 0.0893 | 0.0014 | 3.49 |
| 82 | 5.16 | 0.0169 | 0.0549 | 0.1113 | 0.0018 | 2.81 |
| 83 | 5.45 | 0.0190 | 0.0592 | 0.1192 | 0.0081 | 2.37 |
| 84 | 5.46 | 0.0167 | 0.0524 | 0.1057 | 0.0072 | 2.67 |
| 85 | 5.59 | 0.0167 | 0.0551 | 0.1119 | 0.0151 | 2.27 |
| 86 | 5.85 | 0.0125 | 0.0399 | 0.0808 | 0.0010 | 3.89 |
| 87 | 5.87 | 0.0121 | 0.0394 | 0.0800 | 0.0022 | 3.83 |
| 88 | 5.88 | 0.0123 | 0.0388 | 0.0786 | 0.0022 | 3.87 |
| 89 | 5.89 | 0.0122 | 0.0392 | 0.0794 | 0.0018 | 3.88 |
| 90 | 6.19 | 0.0146 | 0.0433 | 0.0867 | 0.0042 | 3.35 |
| 91 | 6.20 | 0.0120 | 0.0360 | 0.0723 | 0.0037 | 4.01 |
| 92 | 6.28 | 0.0200 | 0.0579 | 0.1158 | 0.0000 | 2.75 |
| 93 | 7.44 | 0.0281 | 0.0829 | 0.1662 | 0.0763 | 0.999 |
| 94 | 7.46 | 0.0280 | 0.0840 | 0.1688 | 0.0416 | 1.27 |
| 95 | 7.49 | 0.0203 | 0.0615 | 0.1236 | 0.0878 | 1.07 |
| 96 | 7.50 | 0.0295 | 0.0863 | 0.1728 | 0.0684 | 1.03 |
| 97 | 7.53 | 0.0310 | 0.0911 | 0.1825 | 0.0361 | 1.25 |
| 98 | 7.68 | 0.0282 | 0.0861 | 0.1733 | 0.0533 | 1.14 |
| 99 | 7.80 | 0.0509 | 0.1380 | 0.2739 | 0.0143 | 1.05 |
| 100 | 7.80 | 0.0496 | 0.1356 | 0.2694 | 0.0199 | 1.02 |
| 101 | 7.86 | 0.0316 | 0.0894 | 0.1784 | 0.0591 | 1.07 |
| 102 | 7.89 | 0.0307 | 0.0855 | 0.1703 | 0.0673 | 1.04 |
| 103 | 7.91 | 0.0218 | 0.0658 | 0.1322 | 0.0424 | 1.47 |
| 104 | 7.91 | 0.0230 | 0.0676 | 0.1353 | 0.0308 | 1.62 |
| 105 | 8.01 | 0.0398 | 0.1071 | 0.2123 | 0.0137 | 1.32 |
| 106 | 8.04 | 0.0193 | 0.0542 | 0.1079 | 0.0524 | 1.49 |
| 107 | 8.19 | 0.0257 | 0.0696 | 0.1381 | 0.0203 | 1.77 |
| 108 | 8.19 | 0.0266 | 0.0708 | 0.1400 | 0.0248 | 1.67 |
| 109 | 8.94 | 0.0186 | 0.0498 | 0.0984 | the rule fails | none |
| 110 | 8.96 | 0.0233 | 0.0603 | 0.1189 | 0.1089 | 0.940 |
| 111 | 8.97 | 0.0165 | 0.0444 | 0.0878 | 0.0631 | 1.48 |
| 112 | 8.97 | 0.0194 | 0.0514 | 0.1015 | 0.0827 | 1.19 |
| 113 | 9.10 | 0.0206 | 0.0545 | 0.1075 | 0.0358 | 1.76 |
| 114 | 9.11 | 0.0219 | 0.0579 | 0.1143 | 0.0348 | 1.72 |
| 115 | 9.14 | 0.0250 | 0.0693 | 0.1376 | 0.0285 | 1.63 |
| 116 | 9.18 | 0.0207 | 0.0646 | 0.1304 | 0.0003 | 2.45 |
| 117 | 9.20 | 0.0262 | 0.0686 | 0.1354 | 0.1943 | 0.605 |
| 118 | 9.25 | 0.0237 | 0.0685 | 0.1367 | 0.1231 | 0.831 |
| 119 | 9.26 | 0.0235 | 0.0687 | 0.1373 | 0.1703 | 0.666 |
| 120 | 9.28 | 0.0310 | 0.0812 | 0.1601 | 0.0925 | 0.917 |
| 121 | 9.77 | 0.0273 | 0.0733 | 0.1450 | 0.0245 | 1.63 |
| 122 | 9.79 | 0.0228 | 0.0632 | 0.1256 | 0.0487 | 1.42 |
| 123 | 9.88 | 0.0276 | 0.0746 | 0.1476 | 0.0304 | 1.52 |
| 124 | 9.88 | 0.0248 | 0.0673 | 0.1333 | 0.0303 | 1.63 |
| 125 | 9.90 | 0.0275 | 0.0742 | 0.1468 | 0.0264 | 1.58 |
| 126 | 10.25 | 0.0254 | 0.0663 | 0.1306 | 0.0046 | 2.24 |
| 127 | 10.30 | 0.0277 | 0.0725 | 0.1428 | 0.0046 | 2.06 |
| 128 | 10.46 | 0.0210 | 0.0561 | 0.1107 | 0.0310 | 1.83 |
| 129 | 10.60 | 0.0261 | 0.0675 | 0.1327 | 0.0000 | 2.36 |
| 130 | 10.60 | 0.0280 | 0.0717 | 0.1408 | 0.0002 | 2.21 |
| 131 | 10.98 | 0.0254 | 0.0635 | 0.1242 | 0.0323 | 1.66 |
| 132 | 11.11 | 0.0335 | 0.0796 | 0.1547 | 0.0125 | 1.73 |
| 133 | 11.12 | 0.0108 | 0.0349 | 0.0706 | 0.9294 | 0.165 |
| 134 | 11.12 | 0.0222 | 0.0561 | 0.1102 | the rule fails | none |
| 135 | 11.14 | 0.0105 | 0.0352 | 0.0716 | the rule fails | none |
| 136 | 11.14 | 0.0189 | 0.0507 | 0.1002 | 0.1936 | 0.652 |
| 137 | 11.18 | 0.0119 | 0.0411 | 0.0837 | 0.1378 | 0.890 |
| 138 | 11.25 | 0.0276 | 0.0662 | 0.1288 | 0.0265 | 1.72 |
| 139 | 11.26 | 0.0271 | 0.0641 | 0.1244 | 0.0626 | 1.26 |
| 140 | 11.28 | 0.0346 | 0.0810 | 0.1570 | 0.0343 | 1.38 |
| 141 | 11.36 | 0.0493 | 0.1136 | 0.2197 | 0.0318 | 1.09 |
| 142 | 11.40 | 0.0308 | 0.0734 | 0.1426 | 0.0221 | 1.67 |
| 143 | 11.42 | 0.0371 | 0.0880 | 0.1709 | 0.0305 | 1.34 |
| 144 | 11.93 | 0.0207 | 0.0519 | 0.1015 | 0.0032 | 2.89 |
| 145 | 11.95 | 0.0083 | 0.0234 | 0.0465 | 0.0225 | 3.47 |
| 146 | 11.98 | 0.0130 | 0.0364 | 0.0721 | 0.0748 | 1.43 |
| 147 | 12.07 | 0.0056 | 0.0146 | 0.0288 | 0.2923 | 0.519 |
| 148 | 12.10 | 0.0056 | 0.0146 | 0.0286 | 0.0651 | 2.00 |
| 149 | 12.11 | 0.0065 | 0.0175 | 0.0346 | 0.0128 | 5.24 |
| 150 | 12.16 | 0.0112 | 0.0293 | 0.0576 | 0.0692 | 1.62 |
| 151 | 12.23 | 0.0088 | 0.0228 | 0.0448 | 0.0029 | 6.18 |
| 152 | 12.34 | 0.0086 | 0.0220 | 0.0432 | 0.0947 | 1.36 |
| 153 | 12.35 | 0.0101 | 0.0262 | 0.0514 | 0.1226 | 1.07 |
| 154 | 12.38 | 0.0123 | 0.0312 | 0.0611 | 0.3760 | 0.391 |
| 155 | 12.50 | 0.0072 | 0.0189 | 0.0372 | 0.0210 | 3.99 |
| 156 | 12.59 | 0.0150 | 0.0373 | 0.0728 | 0.0437 | 1.96 |

Over the whole mesh at 300 K, with the branches numbered by frequency and the means weighted by heat capacity:

| Branch | Mean THz | Heat capacity (kJ/(m³ K)) | Mean speed (km/s) | Mean width (THz) | Particle conductivity (mW/(m K)) |
| --- | --- | --- | --- | --- | --- |
| 1 | 0.39 | 9.5 | 0.432 | 0.1042 | 7.2 |
| 2 | 0.44 | 9.5 | 0.356 | 0.1128 | 2.3 |
| 3 | 0.53 | 9.5 | 0.243 | 0.1915 | 0.3 |
| 4 | 0.57 | 9.7 | 0.190 | 0.1947 | 0.1 |
| 5 | 0.63 | 9.7 | 0.526 | 0.1563 | 3.1 |
| 6 | 0.68 | 9.7 | 0.257 | 0.1694 | 0.6 |
| 7 | 0.74 | 9.6 | 0.374 | 0.1425 | 1.0 |
| 8 | 0.79 | 9.6 | 0.328 | 0.1425 | 0.8 |
| 9 | 0.85 | 9.6 | 0.389 | 0.1392 | 1.1 |
| 10 | 0.89 | 9.6 | 0.417 | 0.1504 | 1.3 |
| 11 | 0.94 | 9.6 | 0.382 | 0.1666 | 1.1 |
| 12 | 0.98 | 9.6 | 0.525 | 0.1745 | 2.1 |
| 13 | 1.04 | 9.6 | 0.281 | 0.1851 | 0.4 |
| 14 | 1.07 | 9.6 | 0.354 | 0.1952 | 0.9 |
| 15 | 1.11 | 9.6 | 0.374 | 0.2006 | 1.8 |
| 16 | 1.14 | 9.6 | 0.422 | 0.2043 | 3.3 |
| 17 | 1.17 | 9.6 | 0.222 | 0.2091 | 0.2 |
| 18 | 1.20 | 9.6 | 0.190 | 0.2351 | 0.1 |
| 19 | 1.24 | 9.6 | 0.188 | 0.1910 | 0.1 |
| 20 | 1.27 | 9.6 | 0.218 | 0.1982 | 0.2 |
| 21 | 1.31 | 9.6 | 0.279 | 0.1884 | 0.6 |
| 22 | 1.34 | 9.6 | 0.304 | 0.1798 | 0.6 |
| 23 | 1.39 | 9.6 | 0.537 | 0.1887 | 1.8 |
| 24 | 1.44 | 9.6 | 0.428 | 0.1956 | 2.5 |
| 25 | 1.47 | 9.6 | 0.446 | 0.2226 | 1.6 |
| 26 | 1.51 | 9.6 | 0.255 | 0.2269 | 0.2 |
| 27 | 1.56 | 9.6 | 0.371 | 0.2303 | 0.9 |
| 28 | 1.61 | 9.6 | 0.391 | 0.2477 | 0.7 |
| 29 | 1.75 | 9.6 | 0.672 | 0.1348 | 2.3 |
| 30 | 1.81 | 9.6 | 1.100 | 0.1223 | 9.1 |
| 31 | 2.00 | 9.6 | 1.653 | 0.0995 | 38.7 |
| 32 | 2.14 | 9.6 | 1.502 | 0.0728 | 24.6 |
| 33 | 2.30 | 9.6 | 0.598 | 0.0858 | 7.8 |
| 34 | 2.55 | 9.5 | 1.443 | 0.0657 | 27.7 |
| 35 | 2.74 | 9.5 | 1.393 | 0.0523 | 29.8 |
| 36 | 2.86 | 9.5 | 1.267 | 0.0646 | 33.4 |
| 37 | 2.91 | 9.5 | 0.313 | 0.1081 | 2.8 |
| 38 | 2.93 | 9.5 | 0.142 | 0.1102 | 0.2 |
| 39 | 2.98 | 9.5 | 0.136 | 0.1195 | 0.1 |
| 40 | 3.02 | 9.5 | 0.101 | 0.1238 | 0.0 |
| 41 | 3.08 | 9.5 | 0.356 | 0.1181 | 2.8 |
| 42 | 3.10 | 9.5 | 0.336 | 0.1106 | 2.6 |
| 43 | 3.13 | 9.5 | 0.218 | 0.1212 | 0.7 |
| 44 | 3.15 | 9.5 | 0.233 | 0.1040 | 1.8 |
| 45 | 3.20 | 9.5 | 0.747 | 0.0703 | 9.6 |
| 46 | 3.27 | 9.4 | 1.253 | 0.0566 | 31.2 |
| 47 | 3.36 | 9.4 | 0.749 | 0.0487 | 10.4 |
| 48 | 3.42 | 9.4 | 0.377 | 0.0567 | 2.5 |
| 49 | 3.46 | 9.4 | 0.226 | 0.0585 | 0.7 |
| 50 | 3.48 | 9.4 | 0.182 | 0.0573 | 0.4 |
| 51 | 3.52 | 9.4 | 0.266 | 0.0578 | 1.5 |
| 52 | 3.54 | 9.4 | 0.293 | 0.0590 | 1.4 |
| 53 | 3.57 | 9.4 | 0.276 | 0.0620 | 1.2 |
| 54 | 3.59 | 9.4 | 0.847 | 0.0534 | 20.4 |
| 55 | 3.63 | 9.4 | 0.278 | 0.0612 | 2.7 |
| 56 | 3.66 | 9.4 | 0.322 | 0.0579 | 3.0 |
| 57 | 3.71 | 9.4 | 0.205 | 0.0542 | 1.2 |
| 58 | 3.73 | 9.4 | 0.179 | 0.0593 | 0.5 |
| 59 | 3.77 | 9.4 | 0.195 | 0.0525 | 0.5 |
| 60 | 3.78 | 9.4 | 0.214 | 0.0519 | 0.6 |
| 61 | 3.81 | 9.4 | 0.208 | 0.0495 | 0.8 |
| 62 | 3.85 | 9.4 | 0.579 | 0.0585 | 9.9 |
| 63 | 3.87 | 9.4 | 0.351 | 0.0678 | 2.1 |
| 64 | 3.90 | 9.4 | 0.226 | 0.0588 | 1.2 |
| 65 | 3.95 | 9.3 | 0.307 | 0.0656 | 2.8 |
| 66 | 3.98 | 9.3 | 0.560 | 0.0647 | 5.7 |
| 67 | 4.06 | 9.3 | 0.871 | 0.0455 | 13.6 |
| 68 | 4.13 | 9.3 | 0.366 | 0.0547 | 4.5 |
| 69 | 4.17 | 9.3 | 0.196 | 0.0589 | 0.5 |
| 70 | 4.21 | 9.3 | 0.243 | 0.0528 | 0.7 |
| 71 | 4.24 | 9.3 | 0.728 | 0.0512 | 7.1 |
| 72 | 4.28 | 9.3 | 0.417 | 0.0520 | 3.2 |
| 73 | 4.34 | 9.3 | 0.386 | 0.0605 | 1.8 |
| 74 | 4.38 | 9.3 | 0.536 | 0.0610 | 3.7 |
| 75 | 4.47 | 9.3 | 0.894 | 0.0574 | 10.8 |
| 76 | 4.54 | 9.2 | 1.519 | 0.0518 | 36.9 |
| 77 | 4.63 | 9.2 | 0.987 | 0.0553 | 18.9 |
| 78 | 4.77 | 9.2 | 1.197 | 0.0639 | 23.9 |
| 79 | 5.08 | 9.1 | 1.905 | 0.0418 | 60.9 |
| 80 | 5.20 | 9.1 | 1.071 | 0.0464 | 19.1 |
| 81 | 5.31 | 9.1 | 0.860 | 0.0497 | 10.7 |
| 82 | 5.37 | 9.1 | 0.511 | 0.0570 | 3.6 |
| 83 | 5.43 | 9.1 | 0.584 | 0.0561 | 6.4 |
| 84 | 5.47 | 9.1 | 0.630 | 0.0497 | 5.9 |
| 85 | 5.62 | 9.0 | 0.372 | 0.0576 | 2.5 |
| 86 | 5.67 | 9.0 | 0.483 | 0.0583 | 3.2 |
| 87 | 5.74 | 9.0 | 0.902 | 0.0508 | 10.3 |
| 88 | 5.92 | 9.0 | 0.699 | 0.0426 | 8.7 |
| 89 | 6.03 | 8.9 | 0.676 | 0.0402 | 7.3 |
| 90 | 6.09 | 8.9 | 0.694 | 0.0435 | 6.6 |
| 91 | 6.18 | 8.9 | 0.437 | 0.0494 | 2.8 |
| 92 | 6.21 | 8.9 | 0.422 | 0.0535 | 2.0 |
| 93 | 7.46 | 8.6 | 0.125 | 0.1522 | 0.1 |
| 94 | 7.48 | 8.6 | 0.128 | 0.1784 | 0.1 |
| 95 | 7.50 | 8.6 | 0.071 | 0.1934 | 0.0 |
| 96 | 7.52 | 8.6 | 0.094 | 0.1981 | 0.0 |
| 97 | 7.58 | 8.6 | 0.242 | 0.1192 | 0.3 |
| 98 | 7.67 | 8.5 | 0.219 | 0.1356 | 0.3 |
| 99 | 7.74 | 8.5 | 0.325 | 0.1632 | 0.4 |
| 100 | 7.78 | 8.5 | 0.288 | 0.1326 | 0.3 |
| 101 | 7.86 | 8.5 | 0.073 | 0.1500 | 0.0 |
| 102 | 7.88 | 8.5 | 0.185 | 0.1429 | 0.1 |
| 103 | 7.91 | 8.5 | 0.165 | 0.1293 | 0.1 |
| 104 | 7.94 | 8.5 | 0.189 | 0.1288 | 0.2 |
| 105 | 8.00 | 8.4 | 0.180 | 0.0963 | 0.2 |
| 106 | 8.04 | 8.4 | 0.160 | 0.1044 | 0.2 |
| 107 | 8.14 | 8.4 | 0.324 | 0.1016 | 0.5 |
| 108 | 8.18 | 8.4 | 0.335 | 0.1048 | 0.5 |
| 109 | 8.94 | 8.2 | 0.015 | the rule fails | 0.0 |
| 110 | 8.95 | 8.2 | 0.042 | 0.4744 | 0.0 |
| 111 | 8.96 | 8.2 | 0.025 | 0.4874 | 0.0 |
| 112 | 8.97 | 8.2 | 0.105 | 0.2112 | 0.1 |
| 113 | 9.10 | 8.1 | 0.184 | 0.1185 | 0.2 |
| 114 | 9.12 | 8.1 | 0.129 | 0.1140 | 0.1 |
| 115 | 9.17 | 8.1 | 0.080 | 0.1697 | 0.0 |
| 116 | 9.20 | 8.1 | 0.060 | 0.2459 | 0.0 |
| 117 | 9.23 | 8.1 | 0.118 | 0.1411 | 0.1 |
| 118 | 9.25 | 8.1 | 0.036 | 0.2199 | 0.0 |
| 119 | 9.26 | 8.1 | 0.041 | 0.2101 | 0.0 |
| 120 | 9.27 | 8.1 | 0.039 | 0.2447 | 0.0 |
| 121 | 9.78 | 7.9 | 0.075 | 0.0965 | 0.0 |
| 122 | 9.82 | 7.9 | 0.137 | 0.0917 | 0.1 |
| 123 | 9.88 | 7.9 | 0.153 | 0.0983 | 0.1 |
| 124 | 9.91 | 7.9 | 0.228 | 0.0928 | 0.4 |
| 125 | 10.23 | 7.8 | 0.869 | 0.0785 | 6.9 |
| 126 | 10.32 | 7.7 | 0.819 | 0.0754 | 7.5 |
| 127 | 10.40 | 7.7 | 0.424 | 0.0844 | 1.3 |
| 128 | 10.45 | 7.7 | 0.196 | 0.0846 | 0.3 |
| 129 | 10.74 | 7.6 | 0.516 | 0.0735 | 1.8 |
| 130 | 10.81 | 7.6 | 0.758 | 0.0799 | 4.7 |
| 131 | 10.98 | 7.5 | 0.501 | 0.0958 | 1.4 |
| 132 | 11.05 | 7.5 | 0.561 | 0.0902 | 1.8 |
| 133 | 11.10 | 7.5 | 0.252 | 0.6583 | 0.7 |
| 134 | 11.13 | 7.5 | 0.037 | the rule fails | 0.0 |
| 135 | 11.14 | 7.5 | 0.047 | the rule fails | 0.0 |
| 136 | 11.16 | 7.5 | 0.110 | 0.4476 | 0.1 |
| 137 | 11.17 | 7.5 | 0.113 | 0.3828 | 0.1 |
| 138 | 11.22 | 7.4 | 0.364 | 0.0935 | 1.0 |
| 139 | 11.26 | 7.4 | 0.257 | 0.1017 | 0.3 |
| 140 | 11.29 | 7.4 | 0.279 | 0.1013 | 0.4 |
| 141 | 11.36 | 7.4 | 0.278 | 0.1100 | 0.4 |
| 142 | 11.40 | 7.4 | 0.293 | 0.1091 | 0.5 |
| 143 | 11.48 | 7.3 | 0.669 | 0.0834 | 3.4 |
| 144 | 11.78 | 7.2 | 0.849 | 0.0583 | 5.6 |
| 145 | 12.00 | 7.2 | 0.133 | 0.2239 | 0.0 |
| 146 | 12.02 | 7.2 | 0.124 | 0.2572 | 0.1 |
| 147 | 12.06 | 7.1 | 0.115 | 0.2778 | 0.0 |
| 148 | 12.08 | 7.1 | 0.114 | 0.2243 | 0.0 |
| 149 | 12.16 | 7.1 | 0.158 | 0.1683 | 0.3 |
| 150 | 12.19 | 7.1 | 0.106 | 0.2122 | 0.1 |
| 151 | 12.32 | 7.1 | 0.317 | 0.1326 | 0.9 |
| 152 | 12.37 | 7.0 | 0.127 | 0.3184 | 0.0 |
| 153 | 12.40 | 7.0 | 0.177 | 0.3061 | 0.1 |
| 154 | 12.42 | 7.0 | 0.200 | 0.2844 | 0.1 |
| 155 | 12.47 | 7.0 | 0.191 | 0.1597 | 0.1 |
| 156 | 12.54 | 7.0 | 0.335 | 0.1092 | 0.6 |

The heat capacity comes to 1.37 MJ/(m³ K), and the last column to 0.653 W/(m K). The mean mode moves at 0.42 km/s and has a width of 0.14 THz, against a mean spacing between branches of 12.68/156 = 0.081 THz. Weighted by the particle conductivity, the median speed is 1.91 km/s, the median lifetime 3.6 ps and the median mean free path 6.3 nm.

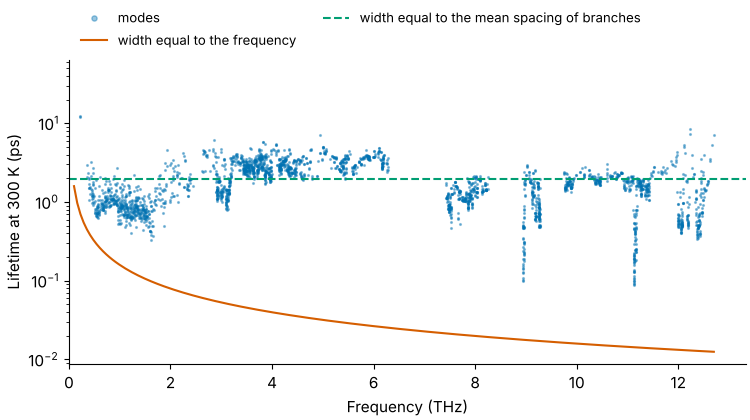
The lifetimes at 300 K of 2,500 modes of S5, picked at random from the mesh's distinct wave vectors. Modes below the dashed line overlap their neighbours, as do some above it where branches crowd. Below the solid line a mode would hardly oscillate, and none of those drawn lies there. The short lifetimes in flat branches from 8.9 THz up are probably artefacts of the rule for isotopes, which fails there.

#### The conductivity

Conductivities are in W/(m K). x, y and z are the Cartesian axes in which the conventional cell's unit vectors are a = (1.000, 0.000, 0.000), b = (0.000, 1.000, 0.000), c = (−0.007, 0.000, 1.000).

| T (K) | xx | yy | zz | yz | xz | xy | Mean as particles | Mean between branches | Mean in total | Width ÷ frequency, capped at 100%, mean by heat capacity |
| --- | --- | --- | --- | --- | --- | --- | --- | --- | --- | --- |
| 50 | 0.171 | 3.093 | 2.249 | 0.000 | 0.010 | 0.000 | 1.579 | 0.258 | 1.838 | 1.8% |
| 100 | 0.124 | 2.943 | 2.643 | 0.000 | −0.006 | 0.000 | 1.454 | 0.449 | 1.903 | 2.3% |
| 150 | 0.113 | 2.418 | 2.340 | 0.000 | −0.008 | 0.000 | 1.140 | 0.484 | 1.624 | 2.9% |
| 200 | 0.109 | 2.037 | 2.037 | 0.000 | −0.008 | 0.000 | 0.918 | 0.477 | 1.395 | 3.5% |
| 300 | 0.106 | 1.569 | 1.606 | 0.000 | −0.007 | 0.000 | 0.653 | 0.441 | 1.094 | 4.8% |
| 400 | 0.107 | 1.299 | 1.337 | 0.000 | −0.006 | 0.000 | 0.504 | 0.410 | 0.914 | 6.2% |
| 500 | 0.109 | 1.126 | 1.159 | 0.000 | −0.006 | 0.000 | 0.410 | 0.388 | 0.798 | 7.6% |
| 600 | 0.112 | 1.006 | 1.034 | 0.000 | −0.005 | 0.000 | 0.345 | 0.372 | 0.717 | 9.0% |
| 750 | 0.118 | 0.884 | 0.906 | 0.000 | −0.005 | 0.000 | 0.279 | 0.357 | 0.636 | 11.1% |
| 900 | 0.124 | 0.802 | 0.820 | 0.000 | −0.005 | 0.000 | 0.234 | 0.348 | 0.582 | 13.1% |

At 300 K the principal values are 0.106, 1.57 and 1.61, and the terms between branches give 40% of the mean. From 300 to 600 K the mean goes as T to the power −0.61, where particles with a classical heat capacity would give −1. The value at 50 K hangs on few modes, and is the least sure.

With the heat capacity C, the mean conductivity gives the diffusivity κ/C, which sets how fast a change of temperature spreads, and the effusivity √(κC), which sets how much heat a surface takes up.

| T (K) | κ (W/(m K)) | C (MJ/(m³ K)) | Diffusivity (mm²/s) | Effusivity (W √s/(m² K)) |
| --- | --- | --- | --- | --- |
| 100 | 1.90 | 0.851 | 2.24 | 1270 |
| 300 | 1.09 | 1.37 | 0.801 | 1220 |
| 600 | 0.717 | 1.47 | 0.489 | 1030 |

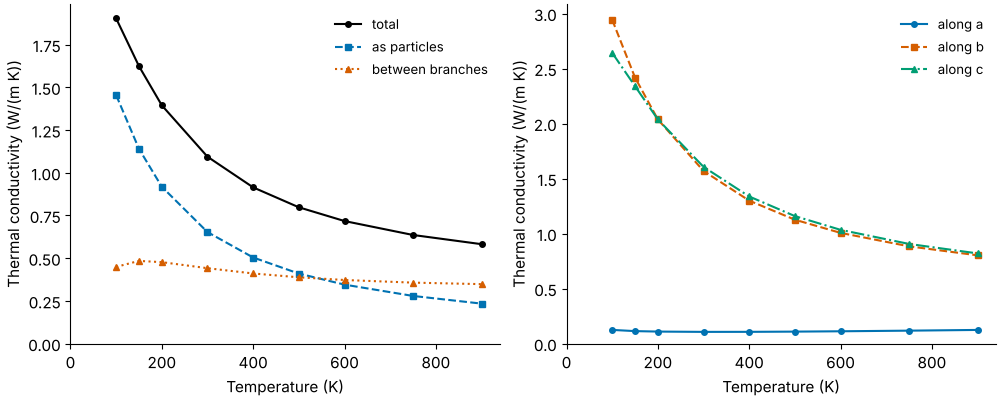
The lattice's thermal conductivity of S5, from the first run (on a mesh, with Lorentzian lines), as the mean over directions with its two parts (left), and in total along the conventional cell's axes (right).

#### Which phonons carry it

| Frequency (THz) | Particle conductivity at 300 K (mW/(m K)) |
| --- | --- |
| 0.00 to 0.64 | 11.9 |
| 0.64 to 1.27 | 16.1 |
| 1.27 to 1.91 | 21.8 |
| 1.91 to 2.54 | 66.5 |
| 2.54 to 3.18 | 103.3 |
| 3.18 to 3.81 | 89.8 |
| 3.81 to 4.45 | 58.6 |
| 4.45 to 5.08 | 148.7 |
| 5.08 to 5.72 | 52.4 |
| 5.72 to 6.35 | 38.6 |
| 6.35 to 6.99 | 0.0 |
| 6.99 to 7.62 | 0.5 |
| 7.62 to 8.26 | 2.9 |
| 8.26 to 8.89 | 0.0 |
| 8.89 to 9.53 | 0.5 |
| 9.53 to 10.16 | 5.2 |
| 10.16 to 10.80 | 15.7 |
| 10.80 to 11.43 | 9.1 |
| 11.43 to 12.07 | 9.0 |
| 12.07 to 12.70 | 2.1 |

| Mean free path up to (nm) | Share of the particle conductivity |
| --- | --- |
| 0.24 | 0.4% |
| 0.48 | 1.4% |
| 0.96 | 3.7% |
| 1.9 | 10.6% |
| 3.9 | 26.0% |
| 7.7 | 59.7% |
| 15 | 95.3% |

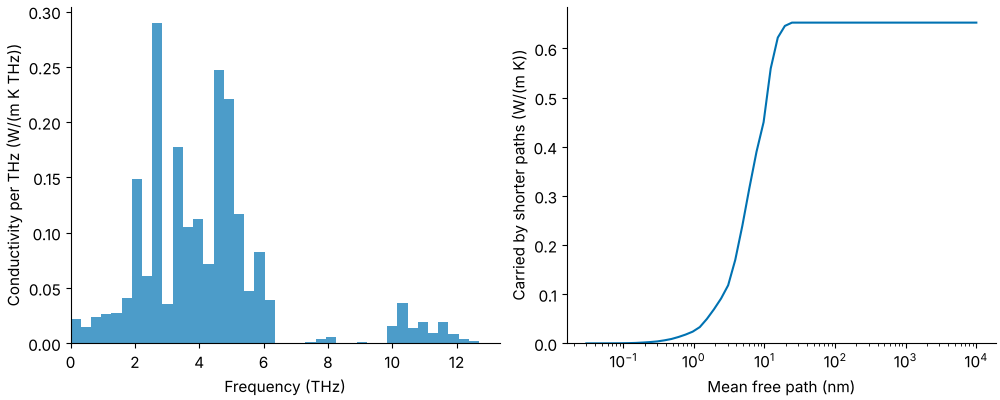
Which phonons of S5 carry the particle part of the conductivity at 300 K, by frequency (left) and accumulated over mean free path (right). Half of it comes from under 4.0 THz, and half from paths shorter than 6.3 nm.

Walls a distance L apart add a rate of about v/L to each mode. This is the mean conductivity with them, taking the terms between branches as unchanged, beside that of an isotopically pure crystal.

| T (K) | Large crystal | L = 10 nm | L = 30 nm | L = 100 nm | L = 1,000 nm | No isotopes |
| --- | --- | --- | --- | --- | --- | --- |
| 100 | 1.90 | 0.977 | 1.32 | 1.64 | 1.87 | 2.14 |
| 300 | 1.09 | 0.845 | 0.974 | 1.05 | 1.09 | 1.14 |
| 600 | 0.717 | 0.633 | 0.682 | 0.705 | 0.716 | 0.732 |

#### Convergence

At 300 K, as means over directions in W/(m K):

| Run | Wave vectors | Range of the constants (Å) | As particles | Between branches | Total |
| --- | --- | --- | --- | --- | --- |
| Main | 80 | 6.68 | 0.653 | 0.441 | 1.094 |
| Coarser mesh | 36 | 6.68 | 0.656 | 0.422 | 1.078 |
| Coarser mesh and shorter range | 36 | 5.48 | 0.625 | 0.416 | 1.041 |

The runs' differences give an error bar on the mean at 300 K. Where the finer mesh gives more, what a mesh misses is taken to go as its spacing.

| Source | Arithmetic | Change (W/(m K)) |
| --- | --- | --- |
| Mesh, carried on to an endless one | (1.094 − 1.078)/(∛(80/36) − 1) | 0.052 |
| Range of the constants | 1.041 − 1.078 | −0.037 |

The root of the sum of their squares is 0.064 W/(m K).

A finite mesh misses the longest sound waves, and relaxation times treat collisions that keep the crystal momentum as if they resisted the flow. Both tend to make the value too low, and leaving out four-phonon scattering and defects makes it too high.

### The polymorph's values

At 300 K the mean is 1.09 ± 0.06 W/(m K). That bar is the mean's alone, and covers the mesh and the range of the third-order constants, but those constants weren't tested against DFT for S5. It doesn't cover the harmonic supercell's size, four-phonon scattering, the shift of frequencies with temperature or defects, which may matter more.

At 300 K S5 conducts 0.106, 1.57 and 1.61 W/(m K) along its conventional axes a, b and c. Half of its particle part comes from mean free paths under 6.3 nm, and grains of 30 nm would bring the mean down to 0.974 W/(m K).

A screw axis or glide plane pairs bands on the zone's faces. Where the mesh has points there, their heat can be counted as coherence, so that share may be too high and the particle part too low. The total is hardly affected, but the figures for grains and free paths rest on the particle part. The formula for the coherence counts beating within one layer, chain or molecular unit as flow, even where no force joins that unit to the next. So it can overstate the conductivity across weak bonds, and with it the mean, which the bar doesn't cover. The potential has no spins, so magnetic order, its heat capacity and its coupling to the lattice are left out. In S5 48% of the rms force at 300 K isn't harmonic, so its values at that temperature and above are rough. No separate long-range electric term is added to the phonons, so the splitting of longitudinal from transverse optical modes is missing at Γ and rough near it. The values are for a perfect crystal, and assume that the phase survives at each temperature.



Further known sources of error: the mesh of k-points or wave vectors.

## Local structure and the atoms' vibrations of polymorph S5

The phonons here are calculated in the learned interatomic potential that was used for the structure search.

Total scattering and X-ray absorption fine structure see distances between atoms, blurred by vibration. Neighbours tend to move together, so the blur is less than their separate motions would give. For two atoms joined by the unit vector d, the mean square relative displacement is σ² = d·U₁·d + d·U₂·d − 2⟨(d·u₁)(d·u₂)⟩, where U is an atom's own mean square displacement and the last term is summed over all the phonons with their phases.

### Polymorph S5

The phonons are the learned potential's, from a supercell of 1560 atoms and a mesh of 8×6×6 wave vectors. Distances are those of its static structure, with no thermal expansion.

#### Near contacts

Each row is a set of contacts that symmetry makes equal, in the first shell of its two elements. Two elements are listed if their shortest distance is within 1.25 times the larger of their nearest-neighbour distances. A shell ends at the widest gap in their distances that begins within 1.35 times the shortest. σ² is in Å². The last column is the share of the two atoms' separate motion at 300 K that their moving together removes.

| Pair | Length (Å) | In the primitive cell | σ² at 20 K | σ² at 100 K | σ² at 200 K | σ² at 300 K | σ² at 450 K | σ² at 600 K | Correlation |
| --- | --- | --- | --- | --- | --- | --- | --- | --- | --- |
| Cr–Cl | 2.331 | 2 | 0.0025 | 0.0026 | 0.0031 | 0.0040 | 0.0055 | 0.0071 | 86% |
| Cr–Cl | 2.332 | 2 | 0.0025 | 0.0026 | 0.0032 | 0.0040 | 0.0055 | 0.0071 | 86% |
| Cr–Cl | 2.332 | 2 | 0.0025 | 0.0026 | 0.0032 | 0.0041 | 0.0056 | 0.0072 | 87% |
| Cr–Cl | 2.333 | 2 | 0.0025 | 0.0026 | 0.0032 | 0.0041 | 0.0056 | 0.0072 | 86% |
| Cr–Cl | 2.333 | 2 | 0.0025 | 0.0026 | 0.0032 | 0.0041 | 0.0056 | 0.0072 | 86% |
| Cr–Cl | 2.334 | 2 | 0.0025 | 0.0026 | 0.0032 | 0.0041 | 0.0056 | 0.0072 | 86% |
| Cr–Cl | 2.334 | 2 | 0.0025 | 0.0026 | 0.0032 | 0.0041 | 0.0056 | 0.0072 | 86% |
| Cr–Cl | 2.334 | 2 | 0.0025 | 0.0026 | 0.0032 | 0.0041 | 0.0056 | 0.0072 | 86% |
| Cr–Cl | 2.334 | 2 | 0.0025 | 0.0026 | 0.0032 | 0.0041 | 0.0056 | 0.0072 | 86% |
| Cr–Cl | 2.335 | 2 | 0.0025 | 0.0026 | 0.0032 | 0.0041 | 0.0057 | 0.0073 | 86% |
| Cr–Cl | 2.335 | 2 | 0.0025 | 0.0026 | 0.0032 | 0.0041 | 0.0056 | 0.0073 | 86% |
| Cr–Cl | 2.335 | 2 | 0.0025 | 0.0026 | 0.0032 | 0.0041 | 0.0057 | 0.0073 | 86% |
| Cr–Cl | 2.335 | 2 | 0.0025 | 0.0026 | 0.0032 | 0.0041 | 0.0056 | 0.0073 | 86% |
| Cr–Cl | 2.336 | 2 | 0.0025 | 0.0026 | 0.0032 | 0.0041 | 0.0057 | 0.0073 | 86% |
| Cr–Cl | 2.336 | 2 | 0.0025 | 0.0026 | 0.0032 | 0.0041 | 0.0057 | 0.0073 | 86% |
| Cr–Cl | 2.336 | 2 | 0.0025 | 0.0026 | 0.0032 | 0.0041 | 0.0057 | 0.0073 | 86% |
| Cr–Cl | 2.337 | 2 | 0.0025 | 0.0026 | 0.0032 | 0.0041 | 0.0057 | 0.0073 | 86% |
| Cr–Cl | 2.338 | 2 | 0.0025 | 0.0026 | 0.0032 | 0.0042 | 0.0057 | 0.0074 | 86% |
| Cr–Cl | 2.339 | 2 | 0.0025 | 0.0026 | 0.0032 | 0.0042 | 0.0057 | 0.0074 | 86% |
| Cr–Cl | 2.339 | 2 | 0.0025 | 0.0026 | 0.0032 | 0.0042 | 0.0057 | 0.0074 | 86% |
| Cr–Cl | 2.339 | 2 | 0.0025 | 0.0026 | 0.0032 | 0.0042 | 0.0057 | 0.0074 | 86% |
| Cr–Cl | 2.341 | 2 | 0.0026 | 0.0027 | 0.0033 | 0.0042 | 0.0058 | 0.0075 | 86% |
| Cr–Cl | 2.341 | 2 | 0.0026 | 0.0027 | 0.0033 | 0.0042 | 0.0058 | 0.0075 | 85% |
| Cr–Cl | 2.344 | 2 | 0.0026 | 0.0027 | 0.0033 | 0.0042 | 0.0059 | 0.0076 | 86% |
| Sn–Cl | 2.274 | 2 | 0.0015 | 0.0015 | 0.0017 | 0.0020 | 0.0027 | 0.0034 | 97% |
| Sn–Cl | 2.274 | 2 | 0.0015 | 0.0015 | 0.0017 | 0.0020 | 0.0027 | 0.0034 | 97% |
| Sn–Cl | 2.277 | 2 | 0.0015 | 0.0016 | 0.0017 | 0.0021 | 0.0027 | 0.0035 | 98% |
| Sn–Cl | 2.278 | 2 | 0.0015 | 0.0016 | 0.0017 | 0.0021 | 0.0027 | 0.0035 | 98% |
| Sn–Cl | 2.282 | 2 | 0.0016 | 0.0016 | 0.0018 | 0.0021 | 0.0028 | 0.0035 | 98% |
| Sn–Cl | 2.282 | 2 | 0.0016 | 0.0016 | 0.0018 | 0.0021 | 0.0028 | 0.0035 | 98% |
| Sn–Cl | 2.287 | 2 | 0.0016 | 0.0016 | 0.0018 | 0.0022 | 0.0029 | 0.0036 | 98% |
| Sn–Cl | 2.287 | 2 | 0.0016 | 0.0016 | 0.0018 | 0.0022 | 0.0029 | 0.0036 | 98% |

Where a shell is narrow, a measurement sees its thermal σ² and the static variance of its lengths added together. By kind, and split at any gap of over 0.2 Å, these are:

| Pair | Contacts in the primitive cell | Mean length (Å) | Static variance (Å²) | Thermal σ² at 20 K (Å²) | At 300 K | Range of lengths (Å) | Range of σ² at 300 K |
| --- | --- | --- | --- | --- | --- | --- | --- |
| Cr–Cl | 48 | 2.336 | 0.0000 | 0.0025 | 0.0041 | 2.331 to 2.344 | 0.0040 to 0.0042 |
| Sn–Cl | 16 | 2.280 | 0.0000 | 0.0015 | 0.0021 | 2.274 to 2.287 | 0.0020 to 0.0022 |

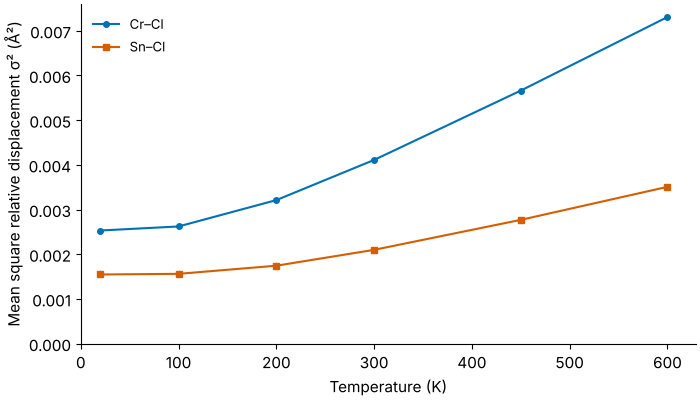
The mean σ² of each kind of near contact in S5. A stiff bond has a small value that rises slowly.

#### Pair distribution

Every pair within 13.5 Å adds a Gaussian of variance σ² at its distance. With ρᵢⱼ(r) the pairs of two elements per Å and per atom, each counted from both of its atoms, ρ the atoms per Å³ and w an element's weight, G(r) = Σ wᵢ·wⱼ·ρᵢⱼ(r)/(⟨w⟩²·r) − 4πr·ρ. Here ρ = 1/27.487. For X-rays w is taken as the atomic number, and for neutrons it is the natural element's scattering length in pymatgen's table. At 300 K, in 1/Å²:

| r (Å) | X-rays | neutrons |
| --- | --- | --- |
| 1.20 | −0.55 | −0.55 |
| 1.30 | −0.59 | −0.59 |
| 1.40 | −0.64 | −0.64 |
| 1.50 | −0.69 | −0.69 |
| 1.60 | −0.73 | −0.73 |
| 1.70 | −0.78 | −0.78 |
| 1.80 | −0.82 | −0.82 |
| 1.90 | −0.87 | −0.87 |
| 2.00 | −0.91 | −0.91 |
| 2.10 | −0.95 | −0.96 |
| 2.20 | 0.59 | −0.28 |
| 2.30 | 7.26 | 2.83 |
| 2.40 | 1.84 | 0.40 |
| 2.50 | −0.97 | −1.05 |
| 2.60 | −1.19 | −1.18 |
| 2.70 | −1.23 | −1.22 |
| 2.80 | −1.27 | −1.26 |
| 2.90 | −1.29 | −1.26 |
| 3.00 | −1.23 | −1.11 |
| 3.10 | −0.75 | −0.16 |
| 3.20 | 0.22 | 1.70 |
| 3.30 | 1.20 | 3.08 |
| 3.40 | 1.69 | 2.97 |
| 3.50 | 0.73 | 1.83 |
| 3.60 | 0.06 | 1.34 |
| 3.70 | −0.01 | 1.25 |
| 3.80 | −0.27 | 0.68 |
| 3.90 | −0.62 | −0.12 |
| 4.00 | −0.66 | −0.54 |
| 4.10 | −0.24 | −0.51 |
| 4.20 | 0.14 | −0.43 |
| 4.30 | −0.23 | −0.69 |
| 4.40 | −0.94 | −1.10 |
| 4.50 | −1.23 | −1.15 |
| 4.60 | −0.89 | −0.41 |
| 4.70 | −0.70 | −0.09 |
| 4.80 | −1.02 | −0.82 |
| 4.90 | −1.00 | −1.02 |
| 5.00 | −0.76 | −0.96 |
| 5.10 | −0.31 | −0.85 |
| 5.20 | 0.64 | −0.49 |
| 5.30 | 1.56 | −0.11 |
| 5.40 | 1.51 | −0.16 |
| 5.50 | 1.04 | −0.30 |
| 5.60 | 0.70 | −0.12 |
| 5.70 | 0.67 | 0.66 |
| 5.80 | 1.19 | 1.93 |
| 5.90 | 1.53 | 2.59 |
| 6.00 | 0.73 | 1.86 |
| 6.10 | −0.43 | 0.60 |
| 6.20 | −1.01 | −0.16 |
| 6.30 | −1.11 | −0.43 |
| 6.40 | −1.03 | −0.49 |
| 6.50 | −0.86 | −0.48 |
| 6.60 | −0.64 | −0.45 |
| 6.70 | −0.35 | −0.41 |
| 6.80 | −0.01 | −0.27 |
| 6.90 | 0.27 | −0.03 |
| 7.00 | 0.53 | 0.12 |
| 7.10 | 0.87 | 0.13 |
| 7.20 | 1.08 | 0.07 |
| 7.30 | 0.97 | 0.07 |
| 7.40 | 0.68 | 0.19 |
| 7.50 | 0.41 | 0.27 |
| 7.60 | 0.21 | 0.24 |
| 7.70 | 0.09 | 0.20 |
| 7.80 | 0.08 | 0.10 |
| 7.90 | 0.13 | −0.05 |
| 8.00 | −0.08 | −0.31 |

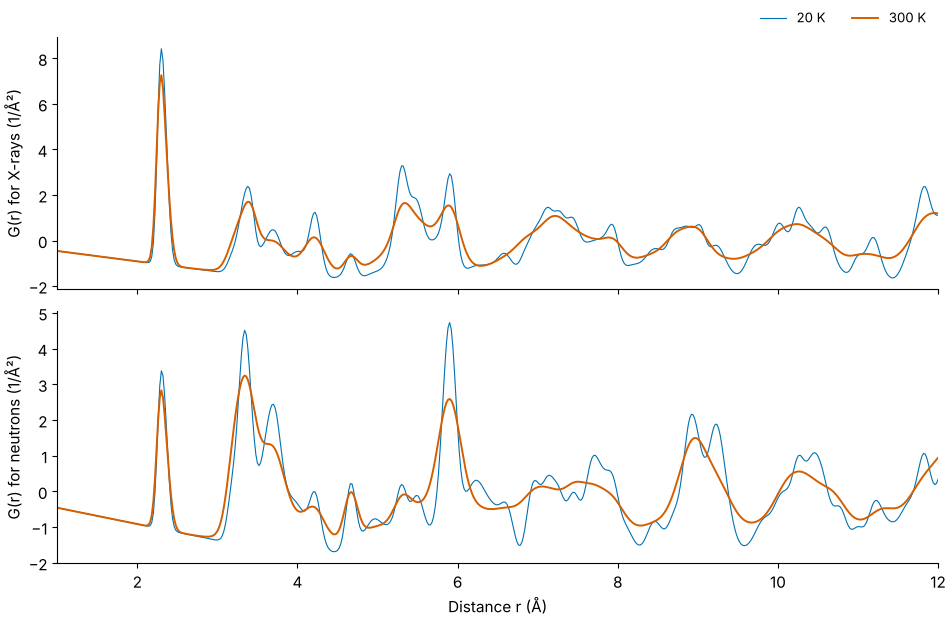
The reduced pair distribution function of S5 at 20 and 300 K, weighted for X-rays and for neutrons. The peaks' widths come from harmonic vibration alone, with no instrument's blur.

#### Kinetic energies and isotopes

An atom's kinetic energy K is half of its share of every mode's energy, and its mean force constant is its mass times its mean square angular frequency. K exceeds the classical 3kT/2 by an amount that, when hot, goes as the force constant over the mass, so among one element's sites the stiffest draws the heavy isotopes most. Modes too soft to count elsewhere are given their classical energy here. For a nominal isotope one unit heavier than the element's mean mass m, whether or not it has one, ln β = (K/kT − 3/2)/(m + 1), to first order in the mass. For the first site below at 300 K that is (42.099/25.852 − 1.5)/(35.45 + 1) = 3.52×10⁻³. Between two phases at equilibrium the difference of their 1000 ln β is the vibrational part of the fractionation, per thousand. In the heaviest elements the nucleus's size matters more.

| Element | Atoms | Nearest neighbour (Å) | K at 20 K (meV) | K at 300 K | K at 600 K | Force constant (N/m) | 1000 ln β at 300 K | At 600 K |
| --- | --- | --- | --- | --- | --- | --- | --- | --- |
| Cl | 2 | 2.278 | 15.024 | 42.099 | 79.282 | 98 | 3.52 | 0.92 |
| Cl | 2 | 2.287 | 14.744 | 41.972 | 79.213 | 94 | 3.39 | 0.88 |
| Cl | 2 | 2.334 | 19.693 | 42.624 | 79.524 | 111 | 4.08 | 1.04 |
| Cl | 2 | 2.341 | 19.393 | 42.520 | 79.469 | 108 | 3.97 | 1.02 |
| Cl | 2 | 2.334 | 19.565 | 42.597 | 79.510 | 111 | 4.05 | 1.04 |
| Cl | 2 | 2.335 | 19.462 | 42.561 | 79.491 | 110 | 4.01 | 1.03 |
| Cl | 2 | 2.331 | 19.691 | 42.650 | 79.538 | 112 | 4.11 | 1.05 |
| Cl | 2 | 2.334 | 19.547 | 42.595 | 79.509 | 111 | 4.05 | 1.04 |
| Cl | 2 | 2.274 | 15.321 | 42.224 | 79.349 | 102 | 3.66 | 0.95 |
| Cl | 2 | 2.282 | 15.145 | 42.095 | 79.278 | 98 | 3.52 | 0.91 |
| Cl | 2 | 2.274 | 15.306 | 42.221 | 79.347 | 102 | 3.65 | 0.95 |
| Cl | 2 | 2.339 | 19.370 | 42.507 | 79.463 | 108 | 3.96 | 1.01 |
| Cl | 2 | 2.282 | 15.084 | 42.090 | 79.276 | 98 | 3.51 | 0.91 |
| Cl | 2 | 2.287 | 14.916 | 42.004 | 79.230 | 95 | 3.42 | 0.89 |
| Cl | 2 | 2.333 | 19.578 | 42.602 | 79.513 | 111 | 4.06 | 1.04 |
| Cl | 2 | 2.332 | 19.629 | 42.619 | 79.522 | 111 | 4.08 | 1.04 |
| Cl | 2 | 2.332 | 19.595 | 42.623 | 79.524 | 111 | 4.08 | 1.04 |
| Cl | 2 | 2.337 | 19.411 | 42.537 | 79.478 | 109 | 3.99 | 1.02 |
| Cl | 2 | 2.335 | 19.722 | 42.623 | 79.523 | 111 | 4.08 | 1.04 |
| Cl | 2 | 2.277 | 14.978 | 42.098 | 79.281 | 98 | 3.52 | 0.92 |
| Cr | 2 | 2.332 | 24.026 | 44.492 | 80.505 | 246 | 4.17 | 1.08 |
| Cr | 2 | 2.334 | 24.055 | 44.504 | 80.512 | 246 | 4.18 | 1.08 |
| Cr | 2 | 2.331 | 24.018 | 44.489 | 80.504 | 246 | 4.17 | 1.08 |
| Cr | 2 | 2.332 | 24.011 | 44.488 | 80.503 | 246 | 4.17 | 1.08 |
| Sn | 2 | 2.274 | 14.888 | 42.252 | 79.365 | 345 | 1.12 | 0.29 |
| Sn | 2 | 2.274 | 14.900 | 42.254 | 79.366 | 346 | 1.12 | 0.29 |

### Limits

As a test, six supercells were drawn from the harmonic phonons' own distribution of displacements, with zero-point motion. This is the rms force that the harmonic constants miss in them, as a share of the whole, at the first of 100, 300 and 600 K where it passes 40%. The test's supercell is smaller than the phonons', and has harmonic constants of its own. A large share need not shift an element's mean frequency much.

| T (K) | All atoms of S5 | Cl | Cr | Sn |
| --- | --- | --- | --- | --- |
| 300 | 48% | 55% | 21% | 49% |

The motion is harmonic, so the peaks are symmetric. These values have no error bar of their own. The potential has no spins, so magnetic order, its heat capacity and its coupling to the lattice are left out. In S5 48% of the rms force at 300 K isn't harmonic, so its values at that temperature and above are rough. No separate long-range electric term is added to the phonons, so the splitting of longitudinal from transverse optical modes is missing at Γ and rough near it.

## Optical properties of Cr2SnCl10 in polymorph S5

It is one ordered structure, in space group P21.

#### Set-up

The cell has 52 atoms, and these vectors in Å, which fix the axes x, y and z and all fractional coordinates: a₁ = (0.0000, -10.2837, 0.0000); a₂ = (-11.8454, 0.0000, 0.0013); a₃ = (0.0851, 0.0000, -11.8802). The ground state is that of r²SCAN+rVV10 in VASP, at 600 eV on a 2×2×2 mesh, with 448 valence electrons. A Hubbard U − J of 2.3 eV on the d shell of Cr is added, as calculated in VASP for this composition, chosen within the range tried to match HSE06's moment, and the structure is kept as it was relaxed, without a U and with the relaxation's own spins. The spins are in the lowest collinear order that was found for a cell of 52 atoms, with all parallel.

```
       N       E                     dE             d eps       ncg     rms          rms(c)
DAV:   1     0.815079965271E+04    0.81508E+04   -0.17565E+05 15780   0.535E+03
DAV:   2     0.229542559166E+04   -0.58554E+04   -0.53391E+04 18000   0.176E+03
DAV:   3     0.573065661018E+02   -0.22381E+04   -0.20966E+04 18210   0.730E+02
DAV:   4    -0.540189472418E+03   -0.59750E+03   -0.57496E+03 18060   0.488E+02
DAV:   5    -0.653888866437E+03   -0.11370E+03   -0.11007E+03 18210   0.261E+02
DAV:   6    -0.675916613444E+03   -0.22028E+02   -0.21381E+02 18240   0.125E+02    0.694E+01
DAV:   7    -0.508421947656E+03    0.16749E+03   -0.26314E+02 17490   0.121E+02    0.340E+01
DAV:   8    -0.518411144230E+03   -0.99892E+01   -0.41447E+01 18240   0.485E+01    0.290E+01
DAV:   9    -0.521291808188E+03   -0.28807E+01   -0.95641E+00 18240   0.319E+01    0.174E+01
DAV:  10    -0.521645904951E+03   -0.35410E+00   -0.50030E+00 18225   0.184E+01    0.759E+00
DAV:  11    -0.522235723315E+03   -0.58982E+00   -0.11887E+00 18210   0.101E+01    0.308E+00
DAV:  12    -0.522197103305E+03    0.38620E-01   -0.21855E-01 18105   0.608E+00    0.158E+00
DAV:  13    -0.522176043301E+03    0.21060E-01   -0.10299E-01 17775   0.234E+00    0.985E-01
DAV:  14    -0.522171010393E+03    0.50329E-02   -0.32499E-02 17220   0.197E+00    0.403E-01
DAV:  15    -0.522166759473E+03    0.42509E-02   -0.72997E-03 18165   0.990E-01    0.292E-01
DAV:  16    -0.522163463316E+03    0.32962E-02   -0.18483E-03 17700   0.527E-01    0.179E-01
DAV:  17    -0.522160965967E+03    0.24973E-02   -0.25440E-03 16440   0.396E-01    0.158E-01
DAV:  18    -0.522159239910E+03    0.17261E-02   -0.28564E-03 16260   0.415E-01    0.115E-01
DAV:  19    -0.522159429890E+03   -0.18998E-03   -0.50830E-03 15915   0.268E-01    0.671E-02
DAV:  20    -0.522159432682E+03   -0.27924E-05   -0.40986E-04 14805   0.140E-01    0.688E-02
DAV:  21    -0.522159426824E+03    0.58582E-05   -0.16917E-05  8010   0.542E-02
   1 F= -.52215943E+03 E0= -.52215943E+03  d E =-.375808E-51  mag=    24.0003
```

Its density was then held while many empty bands were found on other meshes. ε₂ is the sum of the squared dipoles of all the vertical transitions at each energy, integrated by tetrahedra, and ε₁ follows from it by the Kramers–Kronig relation. This treats electrons and holes as independent, so it has no excitons, no local fields and no transitions that need a phonon. These are the optical run's main settings.

```
ENCUT = 600
NBANDS = 632
ISMEAR = -5
SIGMA = 0.03
ISPIN = 2
LDAU = True
LDAUL = -1 2 -1
LDAUU = 0.0 2.3 0.0
METAGGA = R2SCAN
LUSE_VDW = True
BPARAM = 11.95
CPARAM = 0.0093
ICHARG = 11
LOPTICS = True
OMEGAMAX = 120
NEDOS = 12001
CSHIFT = 1e-06
```

#### Convergence

On the 2×2×2 mesh VASP's real part begins with the static tensor:

```
  frequency dependent      REAL DIELECTRIC FUNCTION (independent particle, no local field effects) density-density
     E(ev)        X           Y           Z          XY          YZ          ZX
    0.000000    3.400010    3.560857    3.555358    0.000000    0.000000   -0.002110
```

On the 3×2×2 mesh VASP's real part begins with the static tensor:

```
  frequency dependent      REAL DIELECTRIC FUNCTION (independent particle, no local field effects) density-density
     E(ev)        X           Y           Z          XY          YZ          ZX
    0.000000    3.410926    3.573203    3.569610    0.000000    0.000000    0.001750
```

| Mesh | Distinct points | Bands | Complete to (eV) | Least direct gap (eV) | ε₁(0) along x | Along y | Along z | Mean |
| --- | --- | --- | --- | --- | --- | --- | --- | --- |
| 2×2×2 | 8 | 660 | 25.51 | 3.327 | 3.400 | 3.561 | 3.555 | 3.505 |
| 3×2×2 | 8 | 660 | 25.53 | 3.335 | 3.411 | 3.573 | 3.570 | 3.518 |

A run is complete up to its top band's lowest level, measured from the valence top. VASP rounds the number of bands up to suit its processors, so two meshes can have unlike numbers. The finer mesh is the one used from here on. As a check, the static limit was also summed directly from the dipoles at the mesh's points, as ε = 1 + (8π e²/V) Σ w r²/ΔE, where r² is the squared dipole as a mean over x, y and z, with e² = 14.400 eV Å, V = 1447.18 Å³ and w each point's weight with its spins. That gives 3.504, against 3.518 from VASP. Up to 23 eV, where both runs are complete, this sum is 3.469 on the coarser mesh and 3.468 on the finer. The table shows how this sum and the oscillator strengths build up with the transitions' energy.

| Up to (eV) | ε₁(0) so far | Electrons' worth of strength |
| --- | --- | --- |
| 4 | 1.116 | 1.64 |
| 5 | 1.461 | 9.16 |
| 6 | 1.732 | 17.60 |
| 7 | 1.982 | 28.98 |
| 8 | 2.158 | 39.44 |
| 9 | 2.303 | 50.14 |
| 10 | 2.423 | 61.89 |
| 11 | 2.599 | 82.10 |
| 12 | 2.769 | 105.75 |
| 14 | 3.099 | 163.76 |
| 16 | 3.287 | 207.68 |
| 18 | 3.379 | 235.04 |
| 20 | 3.431 | 254.89 |
| 22 | 3.459 | 267.73 |
| 24 | 3.474 | 275.72 |
| 26 | 3.482 | 281.34 |
| 28 | 3.486 | 284.14 |
| 30 | 3.489 | 286.27 |
| all | 3.504 | 317.44 |

A complete set of bands would give about the cell's 448 electrons, so 131 are missing, all in transitions above 25.53 eV. One electron's strength at the energy ΔE adds (4π e² ħ²/mV)/ΔE² = 0.95 eV²/ΔE² to the static permittivity. So the permittivity here is too low, by at most 131 × 0.95/25.53² = 0.19, and by less as far as those transitions lie higher.

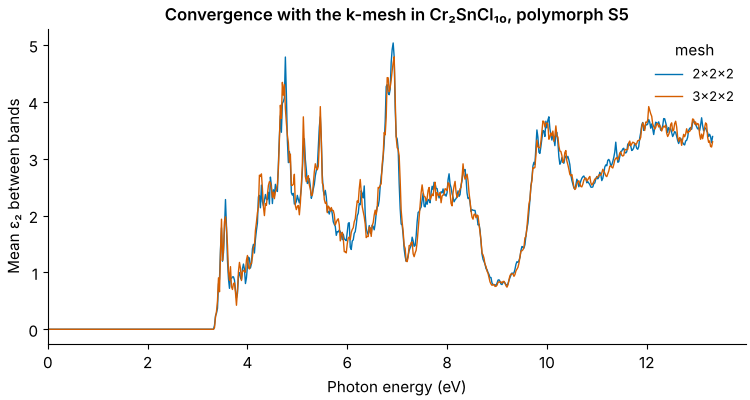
The mean ε₂ of transitions between bands on each k-mesh, as calculated, with no shift and no further smoothing.

#### The gap

The band edges were sought on the finer mesh and in a further run at the held density, at Γ and at the points where the band edges lay without a U. These are VASP's levels in eV round the gap, where the edges and the least direct gap lie.

```
 spin component 1
 k-point     2 :       0.0000    0.0000    0.0000
  band No.  band energies     occupation
    235      -0.3715      1.00000
    236      -0.3516      1.00000
    237       2.9866      0.00000
    238       2.9938      0.00000
 spin component 1
 k-point     1 :       0.3333    0.5000    0.5000
  band No.  band energies     occupation
    235      -0.3737      1.00000
    236      -0.3705      1.00000
    237       2.9644      0.00000
    238       2.9659      0.00000
```

So r²SCAN+rVV10+U has the valence top at Γ, spin 1 and the conduction bottom at (0.333, 0.5, 0.5), spin 1, and its gap is 2.9644 − (-0.3516) = 3.316 eV. The least direct gap is 3.335 eV, at (0.333, 0.5, 0.5), spin 1.

A semilocal functional tends to make gaps too narrow, so the levels were calculated again in the hybrid HSE06, with no U. A gap needs fewer k-points than a spectrum does. It was run at 500 eV on a 2×1×1 mesh, with the points where the band edges lay without a U added at no weight where the mesh lacks them. r²SCAN+U was run first with the same settings and no rVV10, to give the starting orbitals and a gap to compare with.

```
 spin component 1
 k-point     1 :       0.0000    0.0000    0.0000
  band No.  band energies     occupation
    235      -0.3644      1.00000
    236      -0.3459      1.00000
    237       2.9947      0.00000
    238       3.0021      0.00000
 k-point     2 :       0.5000    0.0000    0.0000
  band No.  band energies     occupation
    235      -0.3503      1.00000
    236      -0.3503      1.00000
    237       3.0182      0.00000
    238       3.0182      0.00000
 k-point     3 :       0.3333    0.5000    0.5000
  band No.  band energies     occupation
    235      -0.3669      1.00000
    236      -0.3639      1.00000
    237       2.9735      0.00000
    238       2.9751      0.00000
 spin component 2
 k-point     1 :       0.0000    0.0000    0.0000
  band No.  band energies     occupation
    211      -0.6460      1.00000
    212      -0.6368      1.00000
    213       3.3277      0.00000
    214       3.4891      0.00000
 k-point     2 :       0.5000    0.0000    0.0000
  band No.  band energies     occupation
    211      -0.6369      1.00000
    212      -0.6369      1.00000
    213       3.4539      0.00000
    214       3.4539      0.00000
 k-point     3 :       0.3333    0.5000    0.5000
  band No.  band energies     occupation
    211      -0.7288      1.00000
    212      -0.7275      1.00000
    213       3.5561      0.00000
    214       3.5573      0.00000
```

Its gap is 2.9735 − (-0.3459) = 3.319 eV, and its least direct gap among these few points 3.337 eV. The hybrid then took these settings and cycles.

```
ENCUT = 500
NBANDS = 260
ISPIN = 2
GGA = PE
LHFCALC = True
HFSCREEN = 0.20787
PRECFOCK = Fast
```

```
       N       E                     dE             d eps       ncg     rms          rms(c)
DAV:   1    -0.300797159878E+03   -0.30080E+03   -0.77826E+00  5170   0.176E+01    0.341E+00
DAV:   2    -0.300913383912E+03   -0.11622E+00   -0.81462E-01  6210   0.509E+00    0.428E+00
DAV:   3    -0.300918928296E+03   -0.55444E-02   -0.63130E-02  6020   0.212E+00    0.347E+00
DAV:   4    -0.300917100355E+03    0.18279E-02   -0.96317E-03  4140   0.928E-01    0.267E+00
DAV:   5    -0.300915411722E+03    0.16886E-02   -0.36220E-03  2780   0.474E-01    0.201E+00
DAV:   6    -0.300914627271E+03    0.78445E-03   -0.26296E-03  2370   0.547E-01    0.151E+00
DAV:   7    -0.300914353230E+03    0.27404E-03   -0.24055E-03  2040   0.505E-01
   1 F= -.30091435E+03 E0= -.30091435E+03  d E =-.130717E-46  mag=    24.0000
```

These are its levels at every point that was run.

```
 spin component 1
 k-point     1 :       0.0000    0.0000    0.0000
  band No.  band energies     occupation
    235      -0.9161      1.00000
    236      -0.8791      1.00000
    237       3.2538      0.00000
    238       3.2623      0.00000
 k-point     2 :       0.5000    0.0000    0.0000
  band No.  band energies     occupation
    235      -0.8831      1.00000
    236      -0.8831      1.00000
    237       3.2842      0.00000
    238       3.2842      0.00000
 k-point     3 :       0.3333    0.5000    0.5000
  band No.  band energies     occupation
    235      -0.9049      1.00000
    236      -0.9033      1.00000
    237       3.2282      0.00000
    238       3.2297      0.00000
 spin component 2
 k-point     1 :       0.0000    0.0000    0.0000
  band No.  band energies     occupation
    211      -1.1905      1.00000
    212      -1.1806      1.00000
    213       3.6446      0.00000
    214       3.8319      0.00000
 k-point     2 :       0.5000    0.0000    0.0000
  band No.  band energies     occupation
    211      -1.2278      1.00000
    212      -1.2278      1.00000
    213       3.7834      0.00000
    214       3.7834      0.00000
 k-point     3 :       0.3333    0.5000    0.5000
  band No.  band energies     occupation
    211      -1.3092      1.00000
    212      -1.3066      1.00000
    213       3.9046      0.00000
    214       3.9057      0.00000
```

The valence top lies at Γ in spin 1 and the conduction bottom at (0.333, 0.5, 0.5) in spin 1, so the gap is 3.2282 − (-0.8791) = 4.107 eV. Among these points the least direct gap is 4.131 eV, at (0.333, 0.5, 0.5). At the same settings the hybrid thus changes the gap by +0.788 eV. Those settings, with no rVV10, a lower cutoff and fewer points, take the gap from r²SCAN+rVV10+U's 3.316 to 3.319 eV, which no error bar here covers. Against the gap of the spectrum's own bands, HSE06's lies 4.1073 − 3.3160 = 0.7913 eV higher. Moving all their empty levels up by that puts their least direct gap at 3.335 + 0.791 = 4.13 eV.

These are the gaps within each spin, from the levels of those two runs.

| Spin | r²SCAN+U (eV) | HSE06 (eV) | Change |
| --- | --- | --- | --- |
| 1 | 3.319 | 4.107 | +0.788 |
| 2 | 3.965 | 4.826 | +0.861 |

For an error bar both were run again on a 1×1×1 mesh. First r²SCAN+U, then HSE06:

```
 spin component 1
 k-point     1 :       0.0000    0.0000    0.0000
  band No.  band energies     occupation
    235      -0.3583      1.00000
    236      -0.3422      1.00000
    237       3.0005      0.00000
    238       3.0076      0.00000
 spin component 1
 k-point     2 :       0.3333    0.5000    0.5000
  band No.  band energies     occupation
    235      -0.3612      1.00000
    236      -0.3585      1.00000
    237       2.9757      0.00000
    238       2.9771      0.00000
```

```
 spin component 1
 k-point     1 :       0.0000    0.0000    0.0000
  band No.  band energies     occupation
    235      -0.9142      1.00000
    236      -0.8765      1.00000
    237       3.2612      0.00000
    238       3.2695      0.00000
 spin component 1
 k-point     2 :       0.3333    0.5000    0.5000
  band No.  band energies     occupation
    235      -0.8985      1.00000
    236      -0.8970      1.00000
    237       3.2276      0.00000
    238       3.2292      0.00000
```

Here the gaps are 2.9757 − (-0.3422) = 3.318 eV and 3.2276 − (-0.8765) = 4.104 eV, so the hybrid's change is +0.786 eV. HSE06's gaps on the two meshes differ by |4.1073 − 4.1041| = 0.0032 eV.

Spin–orbit coupling was left out, since without a U no p, d or f shell of arsenic or a heavier element makes up 5% of either band edge.

#### Which transitions are allowed

A transition's oscillator strength along an axis is f = ΔE |r|² / (ħ²/2m), with r the dipole between its two states, read from VASP's file WAVEDER. It is added up over degenerate levels, for one spin. ħ²/2m is 3.810 eV Å². Here and below, physical constants are CODATA's. V1 is the highest filled band and C1 the lowest empty one. Here a transition counts as allowed if f reaches 0.05 along some axis, as forbidden if it stays under 0.001, and as weak in between. These are the lowest at the points of the further run, among those from at most the 11 highest filled bands to at most the 7 lowest empty ones, with r²SCAN+rVV10+U's own energies.

At (0.333, 0.5, 0.5):

| ΔE (eV) | Spin | From | To | r² along x, y, z (Å²) | f along x | f along y | f along z | Kind |
| --- | --- | --- | --- | --- | --- | --- | --- | --- |
| 3.336 | 1 | V1 (Cl p 58% and Cr d 41%) | C1+2 (Cr d 80% and Cl p 17%) | 0.0000, 0.0021, 0.0171 | 0.0000 | 0.0019 | 0.0150 | weak |
| 3.339 | 1 | V2 (Cl p 58% and Cr d 41%) | C1+2 (Cr d 80% and Cl p 17%) | 0.0006, 0.0034, 0.0061 | 0.0006 | 0.0030 | 0.0054 | weak |
| 3.343 | 1 | V3 (Cl p 58% and Cr d 41%) | C1+2 (Cr d 80% and Cl p 17%) | 0.0002, 0.0038, 0.0100 | 0.0002 | 0.0033 | 0.0088 | weak |
| 3.347 | 1 | V4 (Cl p 58% and Cr d 42%) | C1+2 (Cr d 80% and Cl p 17%) | 0.0002, 0.0027, 0.0047 | 0.0001 | 0.0024 | 0.0042 | weak |
| 3.357 | 1 | V1 (Cl p 58% and Cr d 41%) | C3+4 (Cr d 80% and Cl p 17%) | 0.0000, 0.0021, 0.0116 | 0.0000 | 0.0019 | 0.0102 | weak |
| 3.360 | 1 | V2 (Cl p 58% and Cr d 41%) | C3+4 (Cr d 80% and Cl p 17%) | 0.0003, 0.0008, 0.0289 | 0.0003 | 0.0007 | 0.0255 | weak |
| 3.364 | 1 | V3 (Cl p 58% and Cr d 41%) | C3+4 (Cr d 80% and Cl p 17%) | 0.0023, 0.0048, 0.0081 | 0.0020 | 0.0043 | 0.0072 | weak |
| 3.368 | 1 | V4 (Cl p 58% and Cr d 42%) | C3+4 (Cr d 80% and Cl p 17%) | 0.0035, 0.0064, 0.0276 | 0.0031 | 0.0056 | 0.0244 | weak |
| 3.393 | 1 | V1 (Cl p 58% and Cr d 41%) | C5 (Cr d 81% and Cl p 17%) | 0.0029, 0.0000, 0.0075 | 0.0026 | 0.0000 | 0.0067 | weak |
| 3.396 | 1 | V2 (Cl p 58% and Cr d 41%) | C5 (Cr d 81% and Cl p 17%) | 0.0000, 0.0023, 0.0000 | 0.0000 | 0.0021 | 0.0000 | weak |
| 3.399 | 1 | V1 (Cl p 58% and Cr d 41%) | C6 (Cr d 81% and Cl p 17%) | 0.0000, 0.0013, 0.0000 | 0.0000 | 0.0012 | 0.0000 | weak |
| 3.401 | 1 | V3 (Cl p 58% and Cr d 41%) | C5 (Cr d 81% and Cl p 17%) | 0.0000, 0.0017, 0.0000 | 0.0000 | 0.0015 | 0.0000 | weak |

At Γ:

| ΔE (eV) | Spin | From | To | r² along x, y, z (Å²) | f along x | f along y | f along z | Kind |
| --- | --- | --- | --- | --- | --- | --- | --- | --- |
| 3.338 | 1 | V1 (Cr d 50% and Cl p 49%) | C1 (Cr d 82% and Cl p 17%) | 0.0003, 0.0000, 0.0000 | 0.0002 | 0.0000 | 0.0000 | forbidden |
| 3.345 | 1 | V1 (Cr d 50% and Cl p 49%) | C2 (Cr d 81% and Cl p 17%) | 0.0000, 0.0000, 0.0000 | 0.0000 | 0.0000 | 0.0000 | forbidden |
| 3.358 | 1 | V2 (Cl p 60% and Cr d 39%) | C1 (Cr d 82% and Cl p 17%) | 0.0000, 0.0180, 0.0000 | 0.0000 | 0.0158 | 0.0000 | weak |
| 3.365 | 1 | V2 (Cl p 60% and Cr d 39%) | C2 (Cr d 81% and Cl p 17%) | 0.0000, 0.0000, 0.0002 | 0.0000 | 0.0000 | 0.0002 | forbidden |
| 3.370 | 1 | V1 (Cr d 50% and Cl p 49%) | C3 (Cr d 80% and Cl p 19%) | 0.0001, 0.0000, 0.0006 | 0.0001 | 0.0000 | 0.0005 | forbidden |
| 3.370 | 1 | V3 (Cl p 59% and Cr d 41%) | C1 (Cr d 82% and Cl p 17%) | 0.0000, 0.0000, 0.0001 | 0.0000 | 0.0000 | 0.0001 | forbidden |
| 3.377 | 1 | V1 (Cr d 50% and Cl p 49%) | C4 (Cr d 83% and Cl p 15%) | 0.0000, 0.0000, 0.0000 | 0.0000 | 0.0000 | 0.0000 | forbidden |
| 3.377 | 1 | V3 (Cl p 59% and Cr d 41%) | C2 (Cr d 81% and Cl p 17%) | 0.0000, 0.0114, 0.0000 | 0.0000 | 0.0101 | 0.0000 | weak |
| 3.387 | 1 | V1 (Cr d 50% and Cl p 49%) | C5 (Cr d 83% and Cl p 15%) | 0.0003, 0.0000, 0.0014 | 0.0003 | 0.0000 | 0.0012 | weak |
| 3.390 | 1 | V2 (Cl p 60% and Cr d 39%) | C3 (Cr d 80% and Cl p 19%) | 0.0000, 0.0005, 0.0000 | 0.0000 | 0.0004 | 0.0000 | forbidden |
| 3.392 | 1 | V1 (Cr d 50% and Cl p 49%) | C6 (Cr d 83% and Cl p 15%) | 0.0000, 0.0006, 0.0000 | 0.0000 | 0.0006 | 0.0000 | forbidden |
| 3.396 | 1 | V2 (Cl p 60% and Cr d 39%) | C4 (Cr d 83% and Cl p 15%) | 0.0002, 0.0000, 0.0003 | 0.0001 | 0.0000 | 0.0002 | forbidden |

The lowest transition, at (0.333, 0.5, 0.5), goes from Cl p 58% and Cr d 41% to Cr d 80% and Cl p 17%. It is weak, with f = 0.015 along z. The lowest allowed one at the points listed lies 0.090 eV higher, at Γ.

#### The spectrum

These are rows of VASP's imaginary part, every 0.1 eV and then every 0.5, on the 3×2×2 mesh, from just under the gap, before any shift.

```
  frequency dependent IMAGINARY DIELECTRIC FUNCTION (independent particle, no local field effects) density-density
     E(ev)      X         Y         Z        XY        YZ        ZX
    3.100000    0.000000    0.000000    0.000000    0.000000    0.000000    0.000000
    3.200000    0.000000    0.000000    0.000000    0.000000    0.000000    0.000000
    3.300000    0.000000    0.000000    0.000000    0.000000    0.000000    0.000000
    3.400000    0.081392    0.599545    0.836733    0.000000    0.000000   -0.067922
    3.500000    1.047841    1.397938    1.034689    0.000000    0.000000    0.153153
    3.600000    1.797261    1.223938    1.731829    0.000000    0.000000    0.009803
    3.700000    0.180231    1.046681    0.762360    0.000000    0.000000   -0.087329
    3.800000    0.177453    0.960724    0.688445    0.000000    0.000000   -0.072581
    3.900000    0.516714    1.267600    1.427268    0.000000    0.000000   -0.033573
    4.000000    0.481927    1.582964    1.658375    0.000000    0.000000    0.043382
    4.100000    0.849372    1.478641    1.359921    0.000000    0.000000    0.094110
    4.200000    2.145988    2.053946    1.934840    0.000000    0.000000   -0.228617
    4.300000    2.371747    2.450038    2.474332    0.000000    0.000000   -0.117273
    4.400000    2.674995    2.044755    2.437216    0.000000    0.000000    0.030362
    4.500000    2.237810    2.158366    2.463157    0.000000    0.000000    0.000164
    4.600000    2.011081    3.261123    2.693958    0.000000    0.000000    0.322893
    4.700000    2.743237    5.288950    4.821937    0.000000    0.000000   -0.202088
    4.800000    2.425807    3.720582    4.041112    0.000000    0.000000   -0.390217
    4.900000    1.747455    2.963164    2.384143    0.000000    0.000000    0.328061
    5.000000    1.195441    2.272521    2.944549    0.000000    0.000000   -0.093210
    5.100000    2.531633    3.252889    2.595520    0.000000    0.000000   -0.179808
    5.200000    2.076878    3.080082    2.924502    0.000000    0.000000    0.138276
    5.300000    1.797320    2.525498    2.630575    0.000000    0.000000   -0.166405
    5.400000    2.431036    3.000968    2.798686    0.000000    0.000000    0.197265
    5.500000    2.582157    2.312347    2.589505    0.000000    0.000000    0.202681
    5.600000    1.925912    2.111792    2.016709    0.000000    0.000000   -0.172801
    5.700000    2.496638    2.006652    1.678472    0.000000    0.000000    0.045220
    5.800000    2.023582    2.239085    1.677829    0.000000    0.000000    0.066602
    5.900000    2.285598    1.615078    1.431934    0.000000    0.000000    0.015100
    6.000000    1.281703    1.427935    1.880151    0.000000    0.000000   -0.085964
    6.100000    1.582791    1.624786    1.922943    0.000000    0.000000    0.030415
    6.200000    1.732918    2.420388    2.507004    0.000000    0.000000    0.025903
    6.300000    1.201478    2.309755    2.906836    0.000000    0.000000   -0.030392
    6.400000    1.555001    1.634412    1.913692    0.000000    0.000000    0.030821
    6.500000    2.108227    1.580106    1.984331    0.000000    0.000000   -0.015833
    6.600000    2.126985    1.837651    2.451048    0.000000    0.000000    0.064240
    6.700000    2.347049    3.086880    3.345260    0.000000    0.000000   -0.074658
    6.800000    6.913370    3.670599    3.159124    0.000000    0.000000    0.665624
    6.900000    4.341397    5.240782    4.294828    0.000000    0.000000   -0.364469
    7.000000    2.995298    3.835583    2.698420    0.000000    0.000000   -0.194434
    7.100000    2.132254    1.647817    1.937500    0.000000    0.000000   -0.196791
    7.200000    1.548008    1.011925    1.076297    0.000000    0.000000    0.114674
    7.300000    2.057608    1.198578    1.399351    0.000000    0.000000    0.192186
    7.400000    1.797215    1.340787    1.408520    0.000000    0.000000   -0.310246
    7.500000    2.667680    2.794834    2.194572    0.000000    0.000000   -0.197951
    7.600000    2.558079    2.061800    2.212482    0.000000    0.000000   -0.134905
    7.700000    2.339593    1.800886    2.878500    0.000000    0.000000    0.096118
    7.800000    2.693196    2.159509    2.617318    0.000000    0.000000    0.181399
    7.900000    2.397811    2.231541    2.421484    0.000000    0.000000    0.044061
    8.000000    2.814746    2.198566    2.261178    0.000000    0.000000   -0.157087
    8.100000    2.024399    2.257121    2.214854    0.000000    0.000000   -0.011670
    8.200000    2.639015    2.089581    2.261595    0.000000    0.000000    0.286508
    8.300000    2.330852    2.873243    2.516249    0.000000    0.000000    0.357461
    8.400000    2.449398    2.820439    2.845953    0.000000    0.000000    0.186042
    8.500000    2.165164    1.952964    1.851510    0.000000    0.000000   -0.074740
    8.600000    1.916148    2.385897    1.912253    0.000000    0.000000   -0.055650
    8.700000    1.318319    1.286505    1.406136    0.000000    0.000000    0.086724
    8.800000    0.918938    1.106734    1.037341    0.000000    0.000000   -0.001635
    8.900000    0.805524    0.756865    0.760083    0.000000    0.000000    0.022672
    9.000000    0.933621    0.760307    0.608768    0.000000    0.000000   -0.022694
    9.100000    1.060114    0.783682    0.564439    0.000000    0.000000    0.015895
    9.200000    0.937173    0.705752    0.574092    0.000000    0.000000   -0.016703
    9.300000    0.817242    1.125854    0.969165    0.000000    0.000000   -0.044625
    9.400000    0.992405    1.143374    1.052036    0.000000    0.000000    0.042884
    9.500000    1.415984    1.412798    1.262367    0.000000    0.000000   -0.030817
    9.600000    1.697875    1.832900    1.868463    0.000000    0.000000   -0.022831
    9.700000    2.235469    2.458014    3.043509    0.000000    0.000000    0.135415
    9.800000    3.052852    4.036615    3.189531    0.000000    0.000000   -0.129969
    9.900000    3.811239    3.812065    2.876263    0.000000    0.000000   -0.071506
   10.000000    3.421546    4.104533    3.178536    0.000000    0.000000    0.143223
   10.100000    3.174541    3.541658    3.468804    0.000000    0.000000    0.214829
   10.200000    3.064774    3.841200    3.202403    0.000000    0.000000    0.014449
   10.300000    2.707143    3.484022    3.053156    0.000000    0.000000    0.086787
   10.400000    2.680553    2.748365    3.358113    0.000000    0.000000    0.005443
   10.500000    2.742671    2.721224    2.746625    0.000000    0.000000   -0.031176
   10.600000    2.673309    2.211549    2.821386    0.000000    0.000000   -0.038862
   10.700000    2.679718    2.306246    2.520123    0.000000    0.000000    0.000300
   10.800000    2.864979    2.300099    2.593527    0.000000    0.000000    0.070183
   10.900000    2.628963    2.389672    2.571962    0.000000    0.000000   -0.077540
   11.000000    2.934681    2.490256    2.578643    0.000000    0.000000   -0.267049
   11.100000    2.806330    2.754519    2.624935    0.000000    0.000000   -0.113700
   11.200000    2.849096    2.638453    2.520306    0.000000    0.000000    0.180262
   11.300000    3.033806    2.881903    2.705157    0.000000    0.000000    0.177860
   11.400000    3.199047    2.920684    2.942610    0.000000    0.000000   -0.036376
   11.500000    3.072779    3.124657    3.014940    0.000000    0.000000    0.015709
   11.600000    3.146563    3.024299    3.281898    0.000000    0.000000    0.000838
   11.700000    3.293900    3.003962    3.481712    0.000000    0.000000   -0.091022
   11.800000    3.171981    3.084815    3.520870    0.000000    0.000000   -0.050151
   11.900000    3.589428    3.300860    3.834216    0.000000    0.000000    0.058642
   12.000000    3.554451    3.644958    3.496274    0.000000    0.000000   -0.005221
   12.100000    3.551342    4.105008    3.589946    0.000000    0.000000   -0.050713
   12.200000    3.704747    3.600345    3.547045    0.000000    0.000000   -0.075954
   12.300000    3.591839    3.283144    3.574532    0.000000    0.000000    0.024263
   12.400000    3.408276    3.539015    3.375721    0.000000    0.000000    0.034311
   12.500000    3.522427    3.778625    3.651389    0.000000    0.000000    0.083998
   12.600000    3.375445    3.698371    3.611804    0.000000    0.000000    0.002025
   12.700000    3.229814    3.181162    3.273651    0.000000    0.000000   -0.024689
   12.800000    3.709560    3.227322    3.714858    0.000000    0.000000   -0.018883
   12.900000    3.728747    3.642853    3.436903    0.000000    0.000000    0.139163
   13.000000    3.654272    3.444573    3.554879    0.000000    0.000000   -0.045092
   13.100000    3.666504    3.129180    3.561636    0.000000    0.000000    0.039555
   13.200000    3.539819    3.611861    3.748670    0.000000    0.000000    0.088727
   13.300000    3.259991    3.150256    3.148919    0.000000    0.000000    0.056349
   13.500000    3.139826    3.141285    3.012256    0.000000    0.000000   -0.042717
   14.000000    2.988466    2.945563    2.946219    0.000000    0.000000    0.018471
   14.500000    2.454247    2.468792    2.363894    0.000000    0.000000   -0.040406
   15.000000    2.421510    2.242712    2.366937    0.000000    0.000000    0.088574
   15.500000    1.770272    1.893429    1.655339    0.000000    0.000000   -0.020403
   16.000000    1.520758    1.563747    1.528638    0.000000    0.000000    0.058441
   16.500000    1.294100    1.425953    1.397873    0.000000    0.000000    0.019353
   17.000000    1.158617    1.268730    1.243334    0.000000    0.000000    0.025185
   17.500000    1.026743    1.105307    1.106226    0.000000    0.000000    0.005537
   18.000000    0.940341    0.931289    0.956633    0.000000    0.000000   -0.009809
   18.500000    1.002953    0.831073    0.824695    0.000000    0.000000    0.024782
   19.000000    0.869428    0.796862    0.762430    0.000000    0.000000    0.014876
   19.500000    0.734959    0.664458    0.713733    0.000000    0.000000   -0.008392
   20.000000    0.608702    0.571867    0.616535    0.000000    0.000000   -0.003731
   20.500000    0.505415    0.539416    0.492041    0.000000    0.000000   -0.010632
   21.000000    0.446528    0.471380    0.474520    0.000000    0.000000   -0.003279
   21.500000    0.390729    0.402988    0.391808    0.000000    0.000000    0.012067
   22.000000    0.338738    0.345887    0.360442    0.000000    0.000000   -0.009331
   22.500000    0.297838    0.289048    0.301486    0.000000    0.000000   -0.000570
   23.000000    0.260767    0.274514    0.277136    0.000000    0.000000   -0.005772
   23.500000    0.220509    0.210983    0.203144    0.000000    0.000000    0.001872
   24.000000    0.190773    0.193628    0.203685    0.000000    0.000000   -0.001298
```

Every transition under 30 eV was moved up by the 0.791 eV that brings the gap to HSE06's, with its dipole kept, and ε₁ was found again. That takes the mean static permittivity from 3.52 to 3.28, with principal values from 3.19 to 3.33.

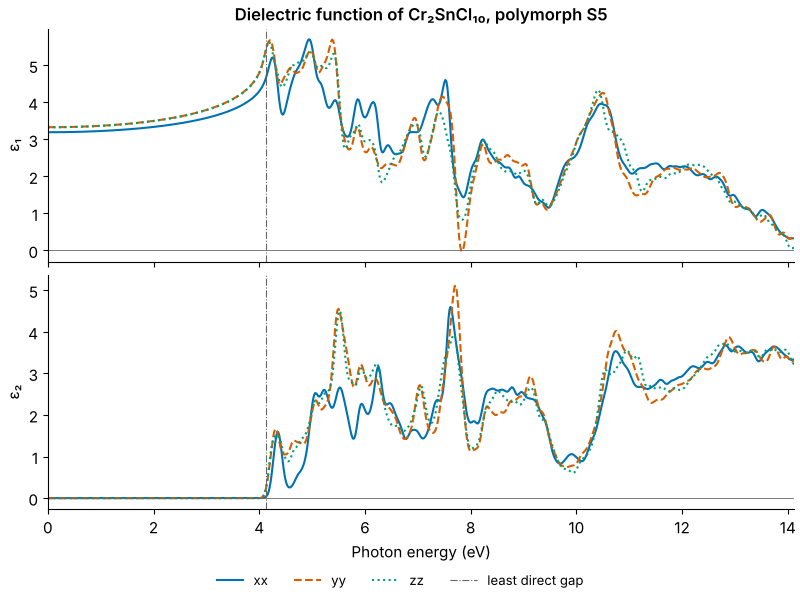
The real (top) and imaginary (bottom) diagonal parts of the dielectric tensor from independent transitions in r²SCAN+rVV10+U, moved up by 0.79 eV to HSE06's gap, smoothed by 0.05 eV.

The table gives the tensor that results, in the axes above, each value as a mean over 0.02 eV. The complex index is n + ik = √ε, the absorption coefficient is α = 4πk/λ, and the reflectance face on is |(√ε − 1)/(√ε + 1)|². In the table n, k and α are those of the mean of the tensor's diagonal, and R is the mean over its three principal polarisations.

| Energy (eV) | ε₁ xx | ε₁ yy | ε₁ zz | ε₁ xz | ε₂ xx | ε₂ yy | ε₂ zz | ε₂ xz | n | k | α (1/µm) | R (%) |
| --- | --- | --- | --- | --- | --- | --- | --- | --- | --- | --- | --- | --- |
| 0.0 | 3.20 | 3.33 | 3.33 | 0.00 | 0.00 | 0.00 | 0.00 | 0.00 | 1.812 | 0.000 | 0.00 | 8.3 |
| 0.5 | 3.20 | 3.34 | 3.34 | 0.00 | 0.00 | 0.00 | 0.00 | 0.00 | 1.815 | 0.000 | 0.00 | 8.4 |
| 1.0 | 3.23 | 3.37 | 3.37 | 0.00 | 0.00 | 0.00 | 0.00 | 0.00 | 1.822 | 0.000 | 0.00 | 8.5 |
| 1.5 | 3.27 | 3.42 | 3.42 | 0.00 | 0.00 | 0.00 | 0.00 | 0.00 | 1.836 | 0.000 | 0.00 | 8.7 |
| 2.0 | 3.34 | 3.50 | 3.50 | 0.00 | 0.00 | 0.00 | 0.00 | 0.00 | 1.856 | 0.000 | 0.00 | 9.0 |
| 2.5 | 3.44 | 3.62 | 3.62 | 0.00 | 0.00 | 0.00 | 0.00 | 0.00 | 1.886 | 0.000 | 0.00 | 9.4 |
| 3.0 | 3.58 | 3.80 | 3.79 | 0.00 | 0.00 | 0.00 | 0.00 | 0.00 | 1.930 | 0.000 | 0.00 | 10.1 |
| 3.2 | 3.66 | 3.90 | 3.89 | 0.00 | 0.00 | 0.00 | 0.00 | 0.00 | 1.953 | 0.000 | 0.00 | 10.4 |
| 3.3 | 3.70 | 3.95 | 3.95 | 0.00 | 0.00 | 0.00 | 0.00 | 0.00 | 1.967 | 0.000 | 0.00 | 10.6 |
| 3.4 | 3.75 | 4.02 | 4.01 | 0.00 | 0.00 | 0.00 | 0.00 | 0.00 | 1.982 | 0.000 | 0.00 | 10.8 |
| 3.5 | 3.81 | 4.09 | 4.08 | 0.00 | 0.00 | 0.00 | 0.00 | 0.00 | 1.999 | 0.000 | 0.00 | 11.1 |
| 3.6 | 3.87 | 4.18 | 4.17 | 0.01 | 0.00 | 0.00 | 0.00 | 0.00 | 2.018 | 0.000 | 0.00 | 11.4 |
| 3.7 | 3.95 | 4.28 | 4.27 | 0.01 | 0.00 | 0.00 | 0.00 | 0.00 | 2.041 | 0.000 | 0.00 | 11.7 |
| 3.8 | 4.04 | 4.40 | 4.39 | 0.01 | 0.00 | 0.00 | 0.00 | 0.00 | 2.068 | 0.000 | 0.00 | 12.1 |
| 3.9 | 4.15 | 4.56 | 4.55 | 0.01 | 0.00 | 0.00 | 0.00 | 0.00 | 2.102 | 0.000 | 0.00 | 12.6 |
| 4.0 | 4.29 | 4.78 | 4.77 | 0.01 | 0.00 | 0.00 | 0.00 | 0.00 | 2.148 | 0.000 | 0.00 | 13.3 |
| 4.1 | 4.52 | 5.20 | 5.20 | 0.02 | 0.00 | 0.00 | 0.00 | 0.00 | 2.230 | 0.000 | 0.00 | 14.5 |
| 4.2 | 5.00 | 5.85 | 5.87 | -0.01 | 0.09 | 0.90 | 1.05 | -0.03 | 2.365 | 0.143 | 6.10 | 16.6 |
| 4.3 | 5.24 | 5.00 | 4.85 | -0.12 | 1.17 | 1.71 | 1.00 | -0.05 | 2.261 | 0.287 | 12.50 | 15.6 |
| 4.4 | 3.48 | 4.25 | 4.07 | -0.25 | 1.44 | 1.01 | 1.38 | 0.12 | 2.009 | 0.317 | 14.15 | 12.3 |
| 4.5 | 3.88 | 4.69 | 4.71 | 0.09 | 0.22 | 1.04 | 0.98 | -0.08 | 2.111 | 0.176 | 8.04 | 13.1 |
| 4.6 | 4.51 | 5.32 | 5.27 | 0.08 | 0.23 | 1.36 | 0.89 | -0.03 | 2.251 | 0.184 | 8.57 | 15.1 |
| 4.7 | 4.96 | 4.76 | 4.98 | 0.02 | 0.51 | 1.30 | 1.25 | -0.02 | 2.225 | 0.230 | 10.94 | 14.9 |
| 4.8 | 5.18 | 4.64 | 4.95 | 0.03 | 0.60 | 1.43 | 1.59 | 0.07 | 2.236 | 0.270 | 13.13 | 15.3 |
| 4.9 | 5.61 | 5.25 | 5.41 | -0.02 | 0.97 | 1.43 | 1.64 | 0.04 | 2.346 | 0.287 | 14.25 | 16.8 |
| 5.0 | 5.70 | 5.42 | 5.60 | 0.04 | 2.25 | 1.99 | 2.04 | -0.18 | 2.401 | 0.436 | 22.09 | 18.3 |
| 5.1 | 4.46 | 4.42 | 4.62 | -0.05 | 2.42 | 2.30 | 2.30 | -0.04 | 2.188 | 0.535 | 27.63 | 16.2 |
| 5.2 | 4.59 | 5.06 | 5.11 | -0.02 | 2.72 | 2.10 | 2.49 | 0.01 | 2.281 | 0.534 | 28.15 | 17.5 |
| 5.3 | 3.75 | 5.16 | 4.92 | -0.12 | 2.31 | 2.19 | 2.58 | 0.02 | 2.212 | 0.533 | 28.63 | 16.6 |
| 5.4 | 4.04 | 6.08 | 5.54 | 0.13 | 1.92 | 3.33 | 2.75 | 0.23 | 2.354 | 0.567 | 31.01 | 18.4 |
| 5.5 | 4.00 | 3.99 | 4.73 | -0.02 | 2.87 | 5.03 | 4.83 | 0.16 | 2.262 | 0.938 | 52.28 | 21.4 |
| 5.6 | 3.04 | 3.19 | 2.43 | 0.17 | 2.40 | 3.87 | 3.80 | -0.30 | 1.913 | 0.877 | 49.79 | 17.5 |
| 5.7 | 2.96 | 2.87 | 3.27 | -0.03 | 1.85 | 3.00 | 2.77 | 0.43 | 1.869 | 0.679 | 39.26 | 14.1 |
| 5.8 | 3.75 | 3.18 | 3.08 | -0.21 | 1.23 | 2.38 | 2.90 | -0.12 | 1.912 | 0.567 | 33.33 | 13.5 |
| 5.9 | 4.23 | 3.35 | 4.06 | -0.15 | 2.64 | 3.62 | 3.47 | -0.32 | 2.114 | 0.768 | 45.91 | 17.9 |
| 6.0 | 3.56 | 2.63 | 3.00 | 0.14 | 2.11 | 3.08 | 2.86 | 0.15 | 1.889 | 0.710 | 43.17 | 14.9 |
| 6.1 | 4.04 | 2.95 | 3.08 | -0.15 | 1.95 | 2.58 | 2.81 | -0.21 | 1.938 | 0.631 | 39.01 | 14.4 |
| 6.2 | 4.20 | 2.45 | 2.92 | 0.05 | 2.54 | 2.93 | 3.02 | 0.06 | 1.931 | 0.733 | 46.07 | 15.8 |
| 6.3 | 2.27 | 2.08 | 1.59 | -0.10 | 2.73 | 2.34 | 2.58 | 0.19 | 1.614 | 0.791 | 50.49 | 13.5 |
| 6.4 | 2.84 | 2.46 | 2.01 | -0.03 | 2.08 | 2.21 | 2.02 | -0.14 | 1.681 | 0.625 | 40.53 | 11.3 |
| 6.5 | 2.70 | 2.31 | 2.39 | -0.11 | 2.41 | 2.07 | 1.78 | 0.01 | 1.688 | 0.619 | 40.76 | 11.2 |
| 6.6 | 2.63 | 2.21 | 2.76 | -0.09 | 2.01 | 2.03 | 1.76 | -0.02 | 1.691 | 0.571 | 38.22 | 10.7 |
| 6.7 | 2.54 | 2.56 | 2.67 | -0.10 | 1.95 | 1.53 | 1.49 | -0.08 | 1.683 | 0.492 | 33.44 | 9.6 |
| 6.8 | 3.30 | 3.14 | 3.07 | 0.09 | 1.37 | 1.49 | 1.78 | -0.04 | 1.831 | 0.423 | 29.13 | 10.6 |
| 6.9 | 3.17 | 3.53 | 3.42 | -0.11 | 1.62 | 1.69 | 2.00 | -0.03 | 1.895 | 0.467 | 32.63 | 11.8 |
| 7.0 | 3.18 | 3.52 | 3.50 | 0.14 | 1.67 | 2.72 | 2.34 | 0.04 | 1.932 | 0.581 | 41.23 | 13.5 |
| 7.1 | 3.57 | 2.21 | 2.42 | -0.04 | 1.30 | 2.31 | 2.75 | -0.03 | 1.759 | 0.602 | 43.31 | 12.5 |
| 7.2 | 4.02 | 2.72 | 2.73 | -0.02 | 1.56 | 1.56 | 1.78 | 0.01 | 1.832 | 0.446 | 32.53 | 11.0 |
| 7.3 | 4.30 | 3.20 | 3.38 | 0.00 | 2.12 | 1.47 | 1.95 | -0.02 | 1.962 | 0.470 | 34.79 | 12.7 |
| 7.4 | 3.83 | 4.13 | 4.00 | 0.07 | 2.20 | 1.99 | 2.70 | 0.06 | 2.072 | 0.555 | 41.60 | 15.0 |
| 7.5 | 4.61 | 4.27 | 3.63 | 0.02 | 2.48 | 3.11 | 3.34 | -0.05 | 2.156 | 0.691 | 52.51 | 17.5 |
| 7.6 | 3.69 | 4.04 | 2.76 | -0.61 | 6.22 | 3.65 | 3.40 | -0.11 | 2.137 | 1.035 | 79.72 | 21.5 |
| 7.7 | 1.98 | 2.83 | 1.87 | 0.15 | 4.09 | 5.44 | 4.29 | -0.30 | 1.916 | 1.203 | 93.88 | 22.9 |
| 7.8 | 1.83 | -0.09 | 0.90 | -0.07 | 3.13 | 3.68 | 2.73 | -0.23 | 1.446 | 1.100 | 86.94 | 20.2 |
| 7.9 | 1.42 | 0.31 | 0.84 | 0.11 | 2.05 | 1.55 | 1.83 | -0.11 | 1.195 | 0.758 | 60.67 | 12.2 |
| 8.0 | 2.23 | 1.65 | 1.89 | 0.02 | 1.57 | 1.02 | 1.08 | 0.10 | 1.450 | 0.422 | 34.21 | 6.2 |
| 8.1 | 2.18 | 2.15 | 2.28 | -0.25 | 1.85 | 1.17 | 1.32 | 0.14 | 1.556 | 0.465 | 38.15 | 7.9 |
| 8.2 | 3.10 | 2.92 | 3.13 | -0.14 | 1.95 | 1.40 | 1.53 | -0.31 | 1.804 | 0.451 | 37.51 | 10.5 |
| 8.3 | 2.75 | 2.43 | 2.88 | 0.22 | 2.66 | 2.61 | 2.17 | -0.17 | 1.780 | 0.697 | 58.61 | 13.4 |
| 8.4 | 2.66 | 2.49 | 2.68 | 0.03 | 2.59 | 2.22 | 2.28 | -0.26 | 1.751 | 0.675 | 57.43 | 12.7 |
| 8.5 | 2.40 | 2.56 | 2.48 | 0.32 | 2.43 | 1.86 | 2.80 | 0.12 | 1.719 | 0.688 | 59.27 | 12.6 |
| 8.6 | 2.34 | 2.37 | 2.26 | 0.02 | 2.61 | 2.11 | 2.44 | 0.10 | 1.681 | 0.709 | 61.82 | 12.6 |
| 8.7 | 2.25 | 2.69 | 2.12 | -0.03 | 2.46 | 2.25 | 2.35 | 0.01 | 1.685 | 0.698 | 61.54 | 12.5 |
| 8.8 | 2.04 | 2.41 | 2.30 | -0.12 | 2.92 | 2.22 | 2.36 | -0.20 | 1.675 | 0.746 | 66.55 | 13.2 |
| 8.9 | 2.26 | 2.53 | 2.02 | 0.26 | 2.23 | 2.40 | 2.19 | -0.06 | 1.656 | 0.686 | 61.91 | 12.1 |
| 9.0 | 1.74 | 2.26 | 2.23 | 0.16 | 2.51 | 2.20 | 2.30 | 0.22 | 1.612 | 0.725 | 66.13 | 12.3 |
| 9.1 | 1.77 | 2.35 | 2.05 | -0.08 | 2.45 | 3.16 | 2.72 | 0.32 | 1.661 | 0.836 | 77.07 | 14.6 |
| 9.2 | 1.60 | 1.35 | 1.25 | -0.25 | 2.40 | 2.92 | 2.71 | 0.12 | 1.486 | 0.901 | 83.98 | 15.1 |
| 9.3 | 1.28 | 1.39 | 1.34 | -0.01 | 2.10 | 1.96 | 1.81 | -0.09 | 1.361 | 0.718 | 67.70 | 10.6 |
| 9.4 | 1.32 | 1.12 | 1.39 | 0.03 | 1.89 | 2.15 | 1.97 | -0.15 | 1.351 | 0.741 | 70.63 | 11.1 |
| 9.5 | 1.07 | 1.20 | 1.21 | -0.01 | 1.31 | 1.26 | 1.41 | 0.06 | 1.209 | 0.548 | 52.79 | 6.7 |
| 9.6 | 1.59 | 1.41 | 1.40 | -0.02 | 0.94 | 1.04 | 1.04 | 0.02 | 1.275 | 0.395 | 38.42 | 4.4 |
| 9.7 | 2.04 | 1.86 | 1.79 | 0.00 | 0.81 | 0.77 | 0.75 | 0.01 | 1.403 | 0.277 | 27.20 | 4.1 |
| 9.8 | 2.40 | 2.21 | 2.20 | 0.01 | 0.98 | 0.74 | 0.67 | -0.01 | 1.530 | 0.260 | 25.81 | 5.4 |
| 9.9 | 2.51 | 2.58 | 2.40 | -0.01 | 1.10 | 0.80 | 0.57 | 0.02 | 1.601 | 0.257 | 25.81 | 6.3 |
| 10.0 | 2.60 | 2.94 | 2.95 | -0.04 | 0.96 | 0.72 | 0.60 | -0.03 | 1.697 | 0.223 | 22.62 | 7.4 |
| 10.1 | 2.89 | 3.15 | 3.15 | 0.03 | 0.83 | 1.11 | 0.99 | -0.04 | 1.772 | 0.275 | 28.14 | 8.7 |
| 10.2 | 3.43 | 3.47 | 3.48 | 0.03 | 1.04 | 1.13 | 1.05 | 0.05 | 1.881 | 0.285 | 29.48 | 10.2 |
| 10.3 | 3.54 | 3.80 | 3.87 | -0.04 | 1.41 | 1.48 | 1.27 | -0.03 | 1.965 | 0.353 | 36.86 | 11.9 |
| 10.4 | 3.92 | 4.12 | 4.57 | 0.04 | 1.72 | 1.86 | 2.06 | -0.02 | 2.098 | 0.448 | 47.22 | 14.3 |
| 10.5 | 3.92 | 4.23 | 4.10 | 0.00 | 2.37 | 2.52 | 3.25 | 0.17 | 2.120 | 0.640 | 68.13 | 16.4 |
| 10.6 | 3.95 | 3.73 | 3.21 | 0.00 | 2.97 | 3.80 | 3.06 | -0.20 | 2.064 | 0.793 | 85.21 | 17.6 |
| 10.7 | 3.41 | 3.44 | 3.27 | 0.19 | 3.78 | 3.96 | 2.94 | -0.05 | 2.035 | 0.875 | 94.91 | 18.4 |
| 10.8 | 2.68 | 2.22 | 3.02 | 0.06 | 3.59 | 4.01 | 3.26 | 0.14 | 1.887 | 0.959 | 104.99 | 18.6 |
| 10.9 | 2.35 | 1.95 | 2.95 | 0.14 | 3.20 | 3.54 | 3.59 | 0.27 | 1.820 | 0.945 | 104.38 | 17.8 |
| 11.0 | 2.03 | 1.77 | 2.27 | -0.31 | 3.06 | 3.69 | 3.41 | -0.02 | 1.727 | 0.981 | 109.33 | 17.8 |
| 11.1 | 2.02 | 1.46 | 2.23 | -0.10 | 2.65 | 3.27 | 3.09 | 0.09 | 1.652 | 0.909 | 102.27 | 16.1 |
| 11.2 | 2.22 | 1.59 | 1.40 | -0.09 | 2.67 | 2.78 | 3.34 | -0.02 | 1.604 | 0.914 | 103.73 | 15.9 |
| 11.3 | 2.18 | 1.47 | 1.67 | 0.04 | 2.71 | 2.63 | 2.69 | -0.01 | 1.579 | 0.848 | 97.11 | 14.4 |
| 11.4 | 2.37 | 1.80 | 1.99 | 0.00 | 2.70 | 2.21 | 2.82 | -0.01 | 1.635 | 0.788 | 91.01 | 13.5 |
| 11.5 | 2.37 | 2.03 | 1.97 | -0.04 | 2.67 | 2.35 | 2.55 | -0.01 | 1.647 | 0.767 | 89.37 | 13.3 |
| 11.6 | 2.26 | 2.02 | 2.03 | -0.12 | 2.90 | 2.30 | 2.65 | 0.06 | 1.653 | 0.792 | 93.08 | 13.7 |
| 11.7 | 2.20 | 2.29 | 1.90 | -0.08 | 2.64 | 2.48 | 2.52 | -0.06 | 1.651 | 0.772 | 91.52 | 13.4 |
| 11.8 | 2.26 | 2.23 | 2.11 | -0.03 | 2.91 | 2.53 | 2.59 | -0.27 | 1.683 | 0.795 | 95.06 | 14.0 |
| 11.9 | 2.38 | 2.20 | 2.04 | 0.24 | 2.92 | 2.74 | 2.67 | -0.10 | 1.696 | 0.819 | 98.76 | 14.6 |
| 12.0 | 2.29 | 2.20 | 2.22 | 0.09 | 2.86 | 2.70 | 2.56 | 0.17 | 1.695 | 0.799 | 97.13 | 14.2 |
| 12.1 | 2.22 | 2.16 | 2.32 | -0.05 | 2.98 | 2.86 | 2.70 | 0.14 | 1.710 | 0.832 | 102.00 | 14.9 |
| 12.2 | 2.07 | 2.28 | 2.26 | 0.02 | 3.16 | 2.93 | 2.91 | 0.00 | 1.721 | 0.872 | 107.86 | 15.7 |
| 12.3 | 1.96 | 2.09 | 2.30 | -0.02 | 3.06 | 3.08 | 3.02 | 0.03 | 1.708 | 0.894 | 111.48 | 16.0 |
| 12.4 | 2.08 | 2.03 | 2.29 | -0.05 | 3.13 | 3.10 | 3.25 | -0.01 | 1.724 | 0.916 | 115.13 | 16.5 |
| 12.5 | 1.92 | 2.02 | 2.12 | 0.00 | 3.29 | 3.03 | 3.49 | -0.08 | 1.713 | 0.955 | 121.01 | 17.2 |
| 12.6 | 2.01 | 2.02 | 1.99 | 0.06 | 3.20 | 3.18 | 3.49 | -0.02 | 1.712 | 0.961 | 122.70 | 17.3 |
| 12.7 | 1.98 | 2.18 | 1.88 | -0.01 | 3.57 | 3.31 | 3.88 | 0.10 | 1.750 | 1.026 | 132.05 | 18.8 |
| 12.8 | 1.87 | 1.93 | 1.72 | 0.05 | 3.73 | 3.65 | 3.58 | 0.06 | 1.722 | 1.061 | 137.63 | 19.3 |
| 12.9 | 1.40 | 1.40 | 1.21 | -0.07 | 3.52 | 4.01 | 3.53 | -0.06 | 1.622 | 1.137 | 148.68 | 20.6 |
| 13.0 | 1.55 | 1.17 | 1.32 | -0.02 | 3.71 | 3.59 | 3.54 | -0.07 | 1.613 | 1.120 | 147.60 | 20.2 |
| 13.1 | 1.24 | 1.31 | 1.20 | 0.03 | 3.62 | 3.36 | 3.54 | 0.06 | 1.577 | 1.112 | 147.69 | 19.9 |
| 13.2 | 1.09 | 1.08 | 1.10 | 0.08 | 3.40 | 3.49 | 3.38 | 0.06 | 1.530 | 1.118 | 149.61 | 20.0 |
| 13.3 | 1.09 | 1.00 | 1.02 | 0.00 | 3.50 | 3.61 | 3.59 | 0.08 | 1.541 | 1.157 | 155.96 | 20.9 |
| 13.4 | 0.72 | 0.86 | 0.74 | -0.10 | 3.26 | 3.67 | 3.51 | -0.06 | 1.473 | 1.181 | 160.42 | 21.6 |
| 13.5 | 1.16 | 0.79 | 1.00 | 0.07 | 3.29 | 3.23 | 3.33 | -0.02 | 1.485 | 1.105 | 151.17 | 19.7 |
| 13.6 | 0.97 | 0.87 | 0.92 | -0.01 | 3.58 | 3.22 | 3.69 | -0.06 | 1.506 | 1.160 | 159.92 | 21.0 |
| 13.7 | 0.92 | 0.98 | 0.75 | 0.04 | 3.72 | 3.68 | 3.49 | 0.10 | 1.520 | 1.193 | 165.70 | 21.8 |
| 13.8 | 0.64 | 0.47 | 0.54 | -0.01 | 3.65 | 3.54 | 3.62 | -0.03 | 1.448 | 1.244 | 174.03 | 23.2 |
| 13.9 | 0.38 | 0.58 | 0.50 | -0.03 | 3.52 | 3.17 | 3.50 | 0.03 | 1.399 | 1.214 | 170.99 | 22.6 |
| 14.0 | 0.25 | 0.18 | 0.06 | 0.00 | 3.43 | 3.46 | 3.64 | 0.09 | 1.356 | 1.294 | 183.56 | 24.9 |
| 14.1 | 0.37 | 0.44 | 0.09 | -0.13 | 3.32 | 3.23 | 3.19 | 0.05 | 1.334 | 1.217 | 173.91 | 23.0 |
| 14.5 | 0.18 | 0.03 | -0.04 | -0.03 | 3.12 | 2.98 | 2.97 | -0.08 | 1.241 | 1.219 | 179.13 | 23.7 |
| 15.0 | -0.16 | -0.26 | -0.29 | 0.02 | 2.90 | 2.73 | 2.78 | 0.00 | 1.134 | 1.235 | 187.79 | 25.4 |
| 15.5 | -0.57 | -0.25 | -0.42 | 0.02 | 2.35 | 2.36 | 2.31 | 0.04 | 0.990 | 1.181 | 185.55 | 26.1 |
| 16.0 | -0.67 | -0.50 | -0.51 | 0.05 | 2.12 | 2.13 | 2.24 | -0.03 | 0.915 | 1.182 | 191.76 | 27.8 |
| 16.5 | -0.69 | -0.67 | -0.61 | 0.05 | 1.72 | 1.74 | 1.73 | 0.02 | 0.773 | 1.119 | 187.12 | 29.7 |
| 17.0 | -0.53 | -0.47 | -0.44 | -0.02 | 1.29 | 1.42 | 1.44 | 0.01 | 0.702 | 0.985 | 169.75 | 27.5 |
| 17.5 | -0.39 | -0.45 | -0.39 | -0.02 | 1.20 | 1.37 | 1.33 | -0.02 | 0.691 | 0.942 | 167.16 | 26.3 |
| 18.0 | -0.30 | -0.41 | -0.37 | 0.02 | 1.03 | 1.16 | 1.19 | 0.01 | 0.641 | 0.878 | 160.09 | 26.0 |
| 18.5 | -0.19 | -0.36 | -0.36 | 0.02 | 0.97 | 1.04 | 1.02 | 0.00 | 0.613 | 0.824 | 154.57 | 25.3 |
| 19.0 | -0.16 | -0.28 | -0.34 | 0.02 | 0.99 | 0.87 | 0.85 | -0.01 | 0.583 | 0.774 | 149.14 | 25.2 |
| 19.5 | -0.24 | -0.23 | -0.21 | -0.01 | 0.90 | 0.82 | 0.78 | -0.01 | 0.565 | 0.739 | 146.06 | 24.6 |
| 20.0 | -0.23 | -0.21 | -0.20 | -0.01 | 0.81 | 0.72 | 0.71 | -0.01 | 0.530 | 0.705 | 142.96 | 25.3 |
| 20.5 | -0.19 | -0.16 | -0.14 | 0.02 | 0.65 | 0.61 | 0.63 | 0.00 | 0.492 | 0.639 | 132.69 | 25.3 |
| 21.0 | -0.13 | -0.13 | -0.11 | -0.02 | 0.57 | 0.56 | 0.59 | 0.01 | 0.480 | 0.594 | 126.52 | 24.5 |
| 21.5 | -0.09 | -0.03 | -0.05 | 0.00 | 0.50 | 0.47 | 0.47 | -0.01 | 0.461 | 0.521 | 113.45 | 23.3 |
| 22.0 | -0.04 | 0.00 | 0.01 | 0.00 | 0.44 | 0.45 | 0.43 | 0.00 | 0.463 | 0.474 | 105.72 | 21.7 |
| 22.5 | 0.02 | 0.03 | 0.05 | 0.00 | 0.38 | 0.37 | 0.40 | 0.01 | 0.455 | 0.420 | 95.88 | 20.7 |
| 23.0 | 0.07 | 0.07 | 0.08 | 0.00 | 0.31 | 0.32 | 0.32 | 0.00 | 0.446 | 0.354 | 82.44 | 19.5 |
| 23.5 | 0.12 | 0.13 | 0.12 | 0.00 | 0.28 | 0.30 | 0.28 | 0.00 | 0.466 | 0.306 | 72.83 | 16.9 |
| 24.0 | 0.16 | 0.16 | 0.16 | 0.00 | 0.24 | 0.25 | 0.24 | 0.00 | 0.475 | 0.257 | 62.43 | 15.3 |
| 24.5 | 0.22 | 0.21 | 0.21 | 0.00 | 0.20 | 0.21 | 0.20 | 0.00 | 0.505 | 0.201 | 49.89 | 12.4 |
| 25.0 | 0.27 | 0.26 | 0.25 | 0.00 | 0.19 | 0.19 | 0.18 | 0.01 | 0.541 | 0.173 | 43.86 | 10.0 |

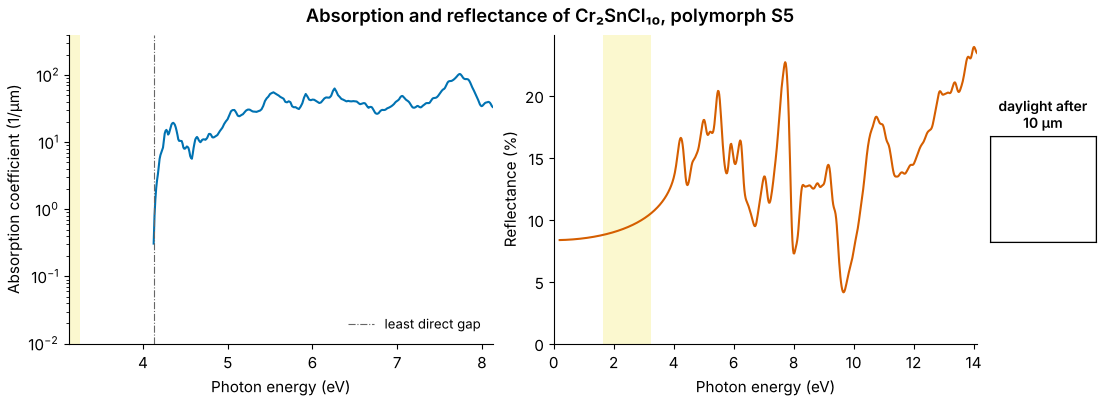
The absorption coefficient of the mean permittivity (left), and the reflectance face on as a mean over polarisations, smoothed by 0.05 eV (middle), moved up by 0.79 eV to HSE06's gap. Yellow marks the visible range. The square is the colour of daylight after 10 µm of the crystal, with no loss to reflection.

Daylight that has passed 10 µm of the crystal has the CIELAB coordinates L* 100, a* 0, b* 0, which is colourless. With no shift it has L* 100, a* 0, b* 0, which is colourless. Daylight and the eye are the CIE's standards, D65 and the observer of 1931. Excitons, which are left out, absorb below the gap, and so could colour it.

These are the most prominent peaks of the mean ε₂ between bands below 14 eV, after smoothing by 0.1 eV. The shares are those of the transitions within 0.25 eV of each, by the shells on which they start and end.

| Energy (eV) | ε₂ | Largest shares |
| --- | --- | --- |
| 4.36 | 1.25 | Cl p → Cr d 50%, Cr d → Cr d 29% and Cl p → Cl p 11% |
| 5.52 | 3.46 | Cl p → Cr d 51%, Cl p → Cl p 17% and Cr d → Cr d 14% |
| 7.66 | 3.94 | Cl p → Cr d 26%, Cl p → Cl p 22% and Cl p → Sn s 14% |
| 9.10 | 2.53 | Cl p → Sn p 36%, Cl p → Cl p 17% and Cl p → Cr d 16% |
| 10.80 | 3.47 | Cl p → Cl p 22%, Cl p → Sn p 20% and Cl p → Cl s 12% |
| 12.86 | 3.66 | Cl p → Cl p 26%, Cl p → Cl s 9% and Cl p → Cr d 9% |

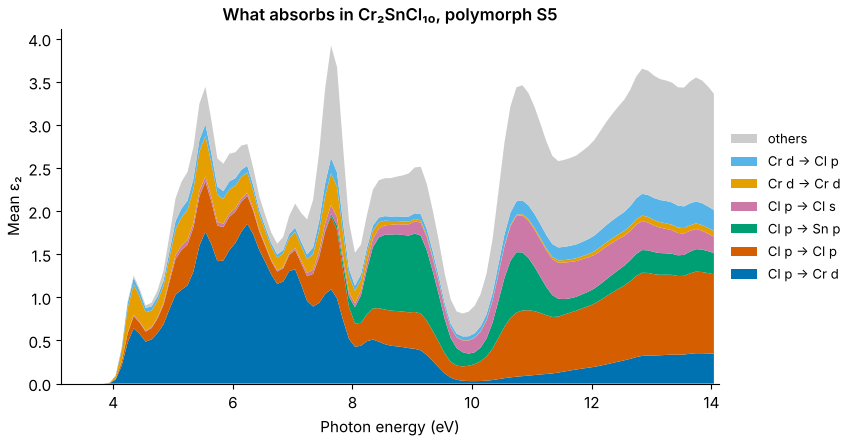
The mean ε₂, moved up by 0.79 eV to HSE06's gap, smoothed by 0.1 eV and split by the shells on which its transitions start and end. The shares are those at the coarser mesh's points, by the states' weights in the atoms' spheres.

#### Energy loss and films

A fast electron loses energy in proportion to −Im(1/ε), which peaks at a plasmon, where ε₁ passes through zero. A peak at which ε₁ stays far from zero comes from transitions between bands, and the main plasmon can lie above the range shown. Local fields, which are left out, move such peaks, and transitions above 30 eV count here only by their static part. The curve is highest near the end of its range, and isn't reliable there, since local fields can damp such a rise strongly and the calculated bands are running out.

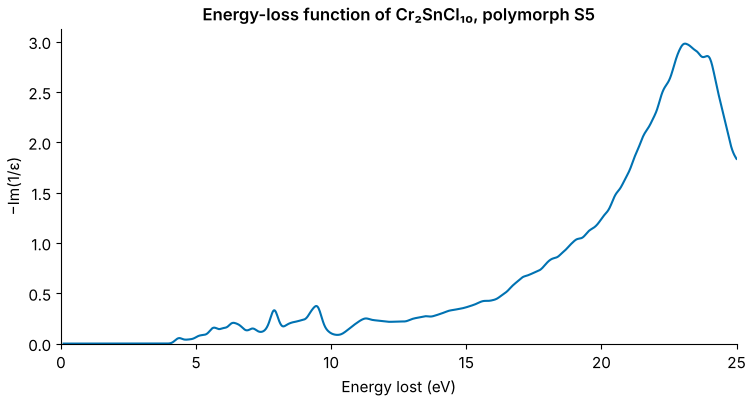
The loss function of the mean permittivity, as fast electrons would see it at small angles, moved up by 0.79 eV to HSE06's gap, smoothed by 0.1 eV.

| Peak (eV) | −Im(1/ε) | ε₁ there | ε₂ there |
| --- | --- | --- | --- |
| 23.10 | 2.98 | 0.09 | 0.31 |

A free-standing film of thickness d passes the share |(1 − r²) e^(iδ) / (1 − r² e^(2iδ))|² of the light, with r = (√ε − 1)/(√ε + 1) and δ = 2π √ε d/λ. The table gives it in %, for the mean permittivity.

| Wavelength (nm) | 50 nm | 200 nm | 1000 nm |
| --- | --- | --- | --- |
| 193 | 11.7 | 0.0 | 0.0 |
| 248 | 25.9 | 0.8 | 0.0 |
| 355 | 65.0 | 78.1 | 77.9 |
| 405 | 66.6 | 96.4 | 67.3 |
| 486 | 71.0 | 69.0 | 83.8 |
| 589 | 76.5 | 80.7 | 76.1 |
| 656 | 79.5 | 93.8 | 74.2 |
| 1064 | 90.3 | 77.9 | 71.9 |
| 1550 | 95.0 | 71.5 | 76.0 |
| 2500 | 98.0 | 80.0 | 71.9 |

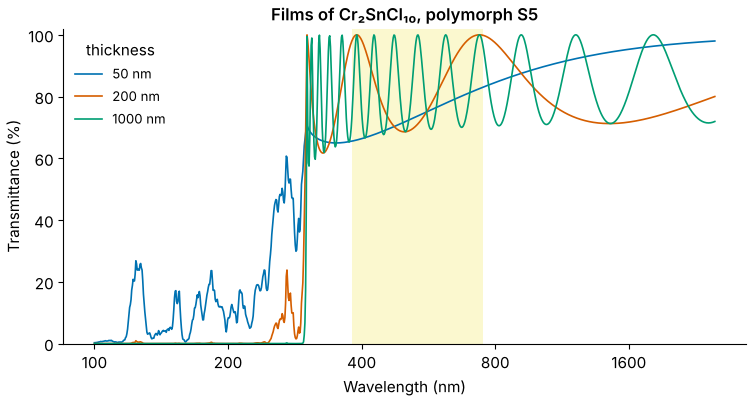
The transmittance of free-standing films of fine grains, with their interference fringes, moved up by 0.79 eV to HSE06's gap. Yellow marks the visible range.

#### Refractive index

Under the gap the principal indices are the roots of the tensor's eigenvalues, and the birefringence is the greatest less the least. The lattice's part, which lowers the index in the infrared, is left out.

| Wavelength (nm) | Least | Middle | Greatest | Mean | Birefringence |
| --- | --- | --- | --- | --- | --- |
| 355 | 1.950 | 2.020 | 2.021 | 1.997 | 0.071 |
| 405 | 1.898 | 1.955 | 1.956 | 1.936 | 0.058 |
| 486 | 1.857 | 1.905 | 1.906 | 1.890 | 0.050 |
| 589 | 1.832 | 1.876 | 1.877 | 1.862 | 0.045 |
| 656 | 1.823 | 1.865 | 1.866 | 1.851 | 0.043 |
| 1064 | 1.800 | 1.839 | 1.840 | 1.826 | 0.040 |
| 1550 | 1.793 | 1.831 | 1.832 | 1.819 | 0.038 |
| 2500 | 1.790 | 1.827 | 1.828 | 1.815 | 0.038 |
| 5000 | 1.788 | 1.825 | 1.826 | 1.813 | 0.038 |

The Abbe number is (n₅₈₉ − 1)/(n₄₈₆ − n₆₅₆) = 0.8616/0.03856 = 22. Infrared phonons and excitons, which are missing, would both lower it.

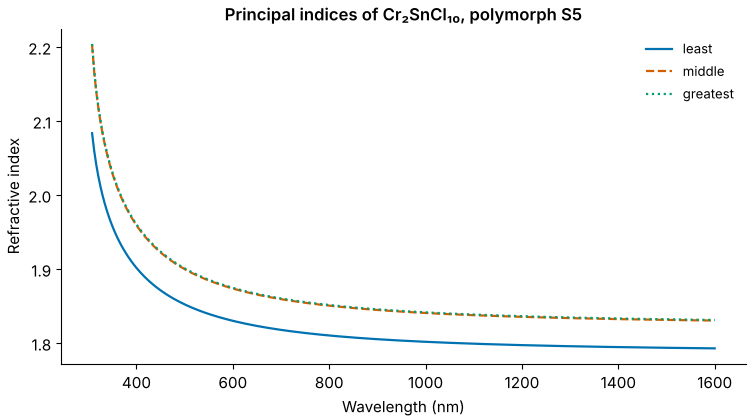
The three principal refractive indices where the crystal doesn't absorb by direct transitions, moved up by 0.79 eV to HSE06's gap. The lattice's part is left out.

Up to 3.09 eV the mean permittivity fits Sellmeier's form n² = 2.1307 + 1.1541 λ²/(λ² − 0.04700), with λ in µm, and misses by 3.8e-04 as a root mean square. From it come the group index, n − λ dn/dλ, and the dispersion of the group velocity, λ³/(2πc²) d²n/dλ². The lattice's part, which turns the dispersion negative in the infrared, is left out.

| Wavelength (nm) | Index | Group index | Dispersion (fs²/mm) |
| --- | --- | --- | --- |
| 405 | 1.936 | 2.272 | 1067 |
| 486 | 1.890 | 2.079 | 635 |
| 589 | 1.862 | 1.974 | 418 |
| 656 | 1.851 | 1.937 | 343 |
| 1064 | 1.826 | 1.855 | 170 |
| 1550 | 1.819 | 1.832 | 109 |
| 2500 | 1.815 | 1.820 | 65 |

#### Error bars

Each value was found again from the coarser mesh's spectrum, and with the gap raised by its own error bar. Its error bar is the root of the sum of the two changes' squares. That covers the sampling of the Brillouin zone alone, and not along a₂ and a₃, where both meshes have the same count. The last column has each value with r²SCAN+rVV10+U's own gap, and so shows how much it hangs on the functional. Neither covers excitons, local fields or the lattice's motion.

|  | Finer mesh | Coarser mesh | Gap raised by its error bar | ± | With no shift |
| --- | --- | --- | --- | --- | --- |
| Mean electronic permittivity after the shift | 3.284 | 3.274 | 3.284 | 0.011 | 3.518 |
| Least principal permittivity | 3.195 | 3.186 | 3.194 | 0.009 | 3.411 |
| Greatest principal permittivity | 3.331 | 3.320 | 3.330 | 0.011 | 3.573 |
| Mean index at 589 nm | 1.8616 | 1.8582 | 1.8613 | 0.0033 | 1.9521 |
| Birefringence at 589 nm without local fields | 0.0449 | 0.0446 | 0.0449 | 0.0003 | 0.0567 |
| Abbe number | 22.3 | 22.5 | 22.4 | 0.1 | 14.1 |
| Energy at which absorption first reaches 1 per µm (eV) | 4.140 | 4.135 | 4.144 | 0.006 | 3.352 |
| Absorption 0.5 eV above the least direct gap (1/µm) | 11.57 | 10.23 | 11.59 | 1.34 | 9.80 |
| Absorption 1 eV above the least direct gap (1/µm) | 24.57 | 25.72 | 24.56 | 1.15 | 20.10 |
| Reflectance at 589 nm (%) | 9.07 | 9.02 | 9.06 | 0.05 | 10.40 |

The error bar of HSE06's gaps is the 0.0032 eV between its two meshes, and covers the mesh alone.

#### Limits

The shift rests on HSE06. Another hybrid can give another gap, which the error bars don't cover.

Local fields differ between the axes, so they can change the birefringence by far more than its error bar here. A self-consistent response to a field includes them, and this spectrum doesn't.

Transitions within an open shell (d–d or f–f), which are weak but can set a crystal's colour, aren't described by independent electrons. Nor are the multiplets and the pull of a hole left in such a shell, so an edge that starts on one is rough.



Further known sources of error: the limited number of empty bands.

## Carrier masses of Cr2SnCl10 (S5)

The bands are VASP's, in r²SCAN, with a Hubbard U where the polymorph has one.

The values are those of state S5, which stands for the polymorph.

### The bands

The cell, in Å, is the one relaxed in r²SCAN+rVV10, with 52 atoms. Tensors below are in its Cartesian frame, directions in square brackets are the nearest short multiples of its vectors, within 8°, and k-points are fractions of its reciprocal vectors.

```
    0.0000   -10.2837     0.0000
  -11.8454     0.0000     0.0013
    0.0851     0.0000   -11.8802
```

The density was found in r²SCAN+U without spin–orbit coupling, in VASP, with plane waves to 500 eV on a 3×3×3 mesh. rVV10, which serves the forces, is left out. U − J is 2.3 eV on Cr d, as fixed by matching HSE06's moment in this compound. The moments were started parallel, as in the lowest of the calculated orders that fit this cell, and the cell ended with 24.0 μB. That state is kept at every temperature. That parts the two spins' edges by 274 meV for holes and 364 meV for electrons. Once heat disorders the moments both spins would count alike, which can double a band's effective density of states and add up to (k/e) ln 2 to the size of its Seebeck coefficient.

VASP printed these iterations, with the energy, its change and the residuals:

```
       N       E                     dE             d eps       ncg     rms          rms(c)
DAV:   1     0.831463113254E+04    0.83146E+04   -0.15201E+05 21100   0.489E+03
DAV:   2     0.280222070724E+04   -0.55124E+04   -0.49027E+04 19605   0.173E+03
DAV:   3     0.292616184032E+03   -0.25096E+04   -0.23415E+04 21660   0.699E+02
DAV:   4    -0.470909948874E+03   -0.76353E+03   -0.72697E+03 22150   0.495E+02
DAV:   5    -0.633158539976E+03   -0.16225E+03   -0.15702E+03 21690   0.269E+02
DAV:   6    -0.680023814524E+03   -0.46865E+02   -0.45408E+02 22800   0.151E+02    0.692E+01
DAV:   7    -0.514073758948E+03    0.16595E+03   -0.20773E+02 19600   0.130E+02    0.333E+01
DAV:   8    -0.530733200421E+03   -0.16659E+02   -0.14681E+02 22800   0.581E+01    0.296E+01
DAV:   9    -0.534240001108E+03   -0.35068E+01   -0.18092E+01 19140   0.488E+01    0.203E+01
DAV:  10    -0.534728671828E+03   -0.48867E+00   -0.14483E+01 22430   0.293E+01    0.947E+00
DAV:  11    -0.535996980422E+03   -0.12683E+01   -0.28349E+00 19340   0.211E+01    0.558E+00
DAV:  12    -0.536197637609E+03   -0.20066E+00   -0.20794E+00 22680   0.112E+01    0.398E+00
DAV:  13    -0.536108055781E+03    0.89582E-01   -0.21516E-01 20580   0.751E+00    0.195E+00
DAV:  14    -0.536096365490E+03    0.11690E-01   -0.28694E-01 22410   0.430E+00    0.133E+00
DAV:  15    -0.536090437469E+03    0.59280E-02   -0.55092E-02 21000   0.213E+00    0.833E-01
DAV:  16    -0.536084199371E+03    0.62381E-02   -0.19924E-02 20600   0.157E+00    0.396E-01
DAV:  17    -0.536081042450E+03    0.31569E-02   -0.79867E-03 20170   0.911E-01    0.197E-01
DAV:  18    -0.536079400080E+03    0.16424E-02   -0.37340E-03 17800   0.331E-01    0.127E-01
DAV:  19    -0.536077098129E+03    0.23020E-02   -0.74387E-04 11590   0.373E-01    0.123E-01
DAV:  20    -0.536076851288E+03    0.24684E-03   -0.46589E-03 18060   0.235E-01    0.831E-02
DAV:  21    -0.536076325736E+03    0.52555E-03   -0.27492E-04 10230   0.323E-01    0.667E-02
DAV:  22    -0.536076233529E+03    0.92207E-04   -0.15458E-03 16040   0.186E-01    0.483E-02
DAV:  23    -0.536076301871E+03   -0.68342E-04   -0.52835E-04 11030   0.187E-01    0.227E-02
DAV:  24    -0.536076320052E+03   -0.18181E-04   -0.76206E-05  8370   0.121E-01    0.179E-02
DAV:  25    -0.536076340288E+03   -0.20236E-04   -0.71074E-05  8130   0.977E-02    0.124E-02
DAV:  26    -0.536076341545E+03   -0.12572E-05   -0.58459E-05  7830   0.899E-02
   1 F= -.53607634E+03 E0= -.53607634E+03  d E =-.212302E-13  mag=    23.9997
```

Transport needs the bands' slopes within a few kT of each edge, which a uniform mesh smooths over where a valley is narrow. So the levels were found on a 4×4×4 mesh. No band bends sharply enough near an edge to need a finer spacing there. The mesh has 30 distinct k-points. 100 valence and 34 conduction levels come within 1.2 eV of the edges, and BoltzTraP2 fitted each by a Fourier series that reaches 88 Å in real space. The density, the levels and the fit took 7696 s on 60 CPUs (AMD EPYC).

These are the levels in eV that VASP returned at those k-points, beginning with the nearest to either edge. V1 is the highest valence level and C1 the lowest conduction level.

| k | V3 | V2 | V1 | C1 | C2 | C3 |
| --- | --- | --- | --- | --- | --- | --- |
| (0, 0, 0) | −0.3798 | −0.3675 | −0.3479 | 2.9946 | 3.0020 | 3.0261 |
| (0, 0.5, 0.25) | −0.4049 | −0.3704 | −0.3661 | 2.9636 | 3.0193 | 3.0252 |
| (0, 0.25, 0.25) | −0.4096 | −0.3688 | −0.3598 | 2.9656 | 3.0228 | 3.0263 |
| (0.5, 0.5, 0.5) | −0.3706 | −0.3663 | −0.3663 | 2.9665 | 2.9665 | 2.9711 |
| (0.25, 0, 0) | −0.3667 | −0.3578 | −0.3530 | 3.0078 | 3.0148 | 3.0192 |
| (0.5, 0, 0) | −0.3794 | −0.3531 | −0.3531 | 3.0182 | 3.0182 | 3.0240 |
| (0, 0.25, 0) | −0.3804 | −0.3696 | −0.3532 | 2.9889 | 3.0028 | 3.0260 |
| (0.5, 0.5, 0.25) | −0.3781 | −0.3590 | −0.3590 | 2.9703 | 2.9703 | 3.0029 |
| (0.5, 0.25, 0) | −0.3804 | −0.3556 | −0.3556 | 3.0156 | 3.0156 | 3.0220 |
| (0.25, 0.25, 0) | −0.3675 | −0.3612 | −0.3563 | 3.0046 | 3.0157 | 3.0178 |
| (0.5, 0, 0.25) | −0.3782 | −0.3566 | −0.3566 | 2.9862 | 2.9862 | 3.0141 |
| (0.5, 0.25, 0.5) | −0.3710 | −0.3667 | −0.3667 | 2.9724 | 2.9724 | 2.9817 |
| (0.5, 0.25, 0.25) | −0.3773 | −0.3578 | −0.3578 | 2.9754 | 2.9754 | 3.0121 |
| (0.5, 0.25, −0.25) | −0.3791 | −0.3578 | −0.3578 | 2.9819 | 2.9819 | 3.0051 |
| (0.5, 0.5, 0) | −0.3815 | −0.3582 | −0.3582 | 3.0072 | 3.0072 | 3.0192 |
| (0, 0.25, −0.25) | −0.3983 | −0.3699 | −0.3651 | 2.9736 | 3.0241 | 3.0306 |
| (0, 0, 0.25) | −0.4029 | −0.3683 | −0.3588 | 2.9748 | 3.0261 | 3.0294 |
| (0, 0.5, 0) | −0.3793 | −0.3734 | −0.3588 | 2.9824 | 3.0023 | 3.0256 |
| (0.25, 0, 0.25) | −0.3760 | −0.3610 | −0.3590 | 2.9951 | 3.0005 | 3.0205 |
| (0.25, 0.25, 0.25) | −0.3786 | −0.3609 | −0.3596 | 2.9853 | 2.9942 | 3.0155 |
| (0.25, 0.5, 0) | −0.3675 | −0.3650 | −0.3601 | 3.0004 | 3.0131 | 3.0173 |
| (0.25, 0.25, −0.25) | −0.3747 | −0.3652 | −0.3610 | 2.9924 | 2.9995 | 3.0190 |
| (0.25, 0.5, 0.25) | −0.3773 | −0.3646 | −0.3621 | 2.9813 | 2.9934 | 3.0127 |
| (0.5, 0, 0.5) | −0.3715 | −0.3671 | −0.3671 | 2.9792 | 2.9792 | 2.9911 |
| (0, 0.5, 0.5) | −0.3933 | −0.3844 | −0.3787 | 2.9825 | 2.9943 | 3.0272 |
| (0.25, 0.25, 0.5) | −0.3800 | −0.3731 | −0.3684 | 2.9898 | 2.9991 | 3.0132 |
| (0.25, 0.5, 0.5) | −0.3799 | −0.3729 | −0.3688 | 2.9863 | 2.9884 | 3.0050 |
| (0.25, 0, 0.5) | −0.3803 | −0.3713 | −0.3706 | 2.9969 | 3.0047 | 3.0185 |
| (0, 0.25, 0.5) | −0.3900 | −0.3851 | −0.3802 | 2.9914 | 2.9967 | 3.0328 |
| (0, 0, 0.5) | −0.3876 | −0.3840 | −0.3838 | 2.9964 | 3.0028 | 3.0372 |

BoltzTraP2 returned −0.3479 eV for the valence band's top and 2.9630 eV for the conduction band's bottom. Their difference is a gap of 3.311 eV, against 2.611 eV in the run that relaxed the cell, which had rVV10 and other settings, and no Hubbard term. The gap is left as it is, with no hybrid's correction.

A series can swing between its points, so 40 further k-points beside the edges were calculated and kept out of the fit:

| k | V1 calculated | V1 fitted | C1 calculated | C1 fitted |
| --- | --- | --- | --- | --- |
| (0.007, −0.018, −0.011) | −0.3480 | −0.3479 | 2.9941 | 2.9944 |
| (−0.039, −0.013, 0.028) | −0.3482 | −0.3483 | 2.9931 | 2.9943 |
| (−0.024, 0.048, −0.071) | −0.3493 | −0.3491 | 2.9878 | 2.9911 |
| (−0.102, 0.088, 0.057) | −0.3492 | −0.3500 | 2.9903 | 2.9937 |
| (0.007, 0.232, −0.011) | −0.3527 | −0.3528 | 2.9901 | 2.9897 |
| (−0.039, 0.237, 0.028) | −0.3525 | −0.3526 | 2.9869 | 2.9885 |
| (−0.024, 0.298, −0.071) | −0.3563 | −0.3564 | 2.9839 | 2.9852 |
| (−0.102, 0.338, 0.057) | −0.3557 | −0.3565 | 2.9830 | 2.9862 |
| (0.007, 0.232, 0.239) | −0.3587 | −0.3586 | 2.9664 | 2.9664 |
| (−0.039, 0.237, 0.278) | −0.3613 | −0.3621 | 2.9673 | 2.9681 |
| (−0.024, 0.298, 0.179) | −0.3575 | −0.3568 | 2.9669 | 2.9685 |
| (−0.102, 0.338, 0.307) | −0.3644 | −0.3658 | 2.9698 | 2.9718 |
| (0.007, 0.482, 0.239) | −0.3652 | −0.3652 | 2.9633 | 2.9634 |
| (−0.039, 0.487, 0.278) | −0.3672 | −0.3675 | 2.9643 | 2.9650 |
| (−0.024, −0.452, 0.179) | −0.3629 | −0.3628 | 2.9679 | 2.9689 |
| (−0.102, −0.412, 0.307) | −0.3688 | −0.3691 | 2.9734 | 2.9745 |
| (0.257, −0.018, −0.011) | −0.3534 | −0.3531 | 3.0081 | 3.0083 |
| (0.211, −0.013, 0.028) | −0.3512 | −0.3523 | 3.0033 | 3.0045 |
| (0.226, 0.048, −0.071) | −0.3528 | −0.3531 | 3.0016 | 3.0044 |
| (0.148, 0.088, 0.057) | −0.3499 | −0.3512 | 2.9936 | 2.9971 |
| (0.257, 0.232, −0.011) | −0.3564 | −0.3560 | 3.0060 | 3.0058 |
| (0.211, 0.237, 0.028) | −0.3543 | −0.3554 | 2.9989 | 3.0006 |
| (0.226, 0.298, −0.071) | −0.3577 | −0.3577 | 2.9993 | 3.0004 |
| (0.148, 0.338, 0.057) | −0.3557 | −0.3571 | 2.9867 | 2.9903 |
| (−0.493, −0.018, −0.011) | −0.3530 | −0.3531 | 3.0177 | 3.0180 |
| (0.461, −0.013, 0.028) | −0.3527 | −0.3532 | 3.0155 | 3.0172 |
| (0.476, 0.048, −0.071) | −0.3530 | −0.3533 | 3.0102 | 3.0140 |
| (0.398, 0.088, 0.057) | −0.3531 | −0.3538 | 3.0098 | 3.0131 |
| (−0.493, 0.232, 0.489) | −0.3667 | −0.3667 | 2.9719 | 2.9729 |
| (0.461, 0.237, −0.472) | −0.3655 | −0.3664 | 2.9733 | 2.9742 |
| (0.476, 0.298, 0.429) | −0.3646 | −0.3654 | 2.9646 | 2.9688 |
| (0.398, 0.338, −0.443) | −0.3644 | −0.3655 | 2.9712 | 2.9748 |
| (−0.493, 0.482, 0.239) | −0.3586 | −0.3587 | 2.9706 | 2.9715 |
| (0.461, 0.487, 0.278) | −0.3588 | −0.3599 | 2.9647 | 2.9680 |
| (0.476, −0.452, 0.179) | −0.3576 | −0.3579 | 2.9790 | 2.9837 |
| (0.398, −0.412, 0.307) | −0.3595 | −0.3612 | 2.9664 | 2.9739 |
| (−0.493, 0.482, 0.489) | −0.3661 | −0.3663 | 2.9659 | 2.9665 |
| (0.461, 0.487, −0.472) | −0.3654 | −0.3661 | 2.9646 | 2.9671 |
| (0.476, −0.452, 0.429) | −0.3641 | −0.3652 | 2.9640 | 2.9663 |
| (0.398, −0.412, −0.443) | −0.3649 | −0.3655 | 2.9626 | 2.9713 |

Over all the bands, weighted by how near each level is to its edge, the root mean square miss is 3.1 meV. The series overshoots the calculated edges by 1 meV at most.

### Valleys and band edges

A valley is a minimum of a band's distance from the gap. Minima with a barrier of under 15 meV between them count as one valley, which is placed at a point of symmetry if it holds one, and its depth is that of its lowest point. These lie within 0.3 eV of their edge. Copies are those that symmetry makes, less any that are joined in that way, and more copies or bands hold more carriers at the same energy. Each band here holds one electron to a cell, since the two spins are counted apart.

| Carriers | k | Depth (eV) | Copies | Bands |
| --- | --- | --- | --- | --- |
| holes | (0, 0, 0) | 0.000 | 1 | 1 |
| holes | (0.5, 0, 0) | 0.005 | 1 | 1 |
| holes | (0.5, 0.5, 0.5) | 0.019 | 1 | 2 |
| holes | (0, 0.5, 0.5) | 0.100 | 1 | 1 |
| holes | (0, 0.5, 0.5) | 0.138 | 1 | 2 |
| holes | (0.5, 0.5, 0) | 0.193 | 1 | 1 |
| holes | (0, 0.5, 0) | 0.222 | 1 | 1 |
| holes | (0.5, 0.5, −0.222) | 0.242 | 2 | 1 |
| holes | (0, 0, 0) | 0.260 | 1 | 1 |
| holes | (0, 0.5, 0) | 0.274 | 1 | 1 |
| electrons | (0, 0.444, 0.25) | 0.000 | 2 | 1 |
| electrons | (0.5, 0.5, 0.5) | 0.001 | 1 | 4 |
| electrons | (0.25, 0.5, 0.5) | 0.060 | 2 | 1 |
| electrons | (0.5, 0.5, 0) | 0.072 | 1 | 2 |
| electrons | (0, 0.5, 0.5) | 0.113 | 1 | 2 |
| electrons | (0, 0.5, 0.5) | 0.135 | 1 | 1 |
| electrons | (0.5, 0.5, 0.5) | 0.138 | 1 | 1 |
| electrons | (0.5, 0.5, 0) | 0.155 | 1 | 2 |
| electrons | (0.278, 0.5, 0) | 0.193 | 2 | 1 |
| electrons | (0.5, 0.5, 0.5) | 0.209 | 1 | 1 |

The highest valence band is 0.04 eV wide among the calculated points, and the lowest conduction band 0.05 eV.

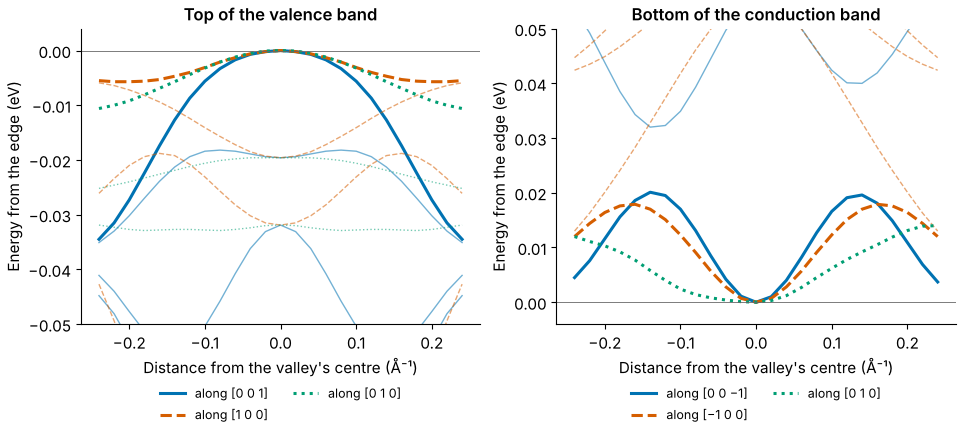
The interpolated bands of Cr2SnCl10 (S5) near each edge, in r²SCAN+U, along the three principal axes of that side's conductivity. Thick lines are the band at the edge, and thin ones any of the next three that come into view. The two panels have their own scales.

The band at the holes' edge, in eV from that edge, through k = (0, 0, 0):

| Distance (Å⁻¹) | Along [0 0 1] | Along [1 0 0] | Along [0 1 0] |
| --- | --- | --- | --- |
| −0.24 | −0.0345 | −0.0055 | −0.0106 |
| −0.22 | −0.0315 | −0.0057 | −0.0100 |
| −0.20 | −0.0273 | −0.0057 | −0.0092 |
| −0.18 | −0.0224 | −0.0056 | −0.0081 |
| −0.16 | −0.0174 | −0.0053 | −0.0069 |
| −0.14 | −0.0127 | −0.0047 | −0.0057 |
| −0.12 | −0.0087 | −0.0040 | −0.0044 |
| −0.10 | −0.0056 | −0.0031 | −0.0032 |
| −0.08 | −0.0033 | −0.0021 | −0.0021 |
| −0.06 | −0.0017 | −0.0013 | −0.0012 |
| −0.04 | −0.0007 | −0.0006 | −0.0005 |
| −0.02 | −0.0002 | −0.0002 | −0.0001 |
| 0.00 | 0.0000 | 0.0000 | 0.0000 |
| 0.02 | −0.0002 | −0.0002 | −0.0001 |
| 0.04 | −0.0007 | −0.0006 | −0.0005 |
| 0.06 | −0.0017 | −0.0013 | −0.0012 |
| 0.08 | −0.0033 | −0.0021 | −0.0021 |
| 0.10 | −0.0056 | −0.0031 | −0.0032 |
| 0.12 | −0.0087 | −0.0040 | −0.0044 |
| 0.14 | −0.0127 | −0.0047 | −0.0057 |
| 0.16 | −0.0174 | −0.0053 | −0.0069 |
| 0.18 | −0.0224 | −0.0056 | −0.0081 |
| 0.20 | −0.0273 | −0.0057 | −0.0092 |
| 0.22 | −0.0315 | −0.0057 | −0.0100 |
| 0.24 | −0.0345 | −0.0055 | −0.0106 |

Its rise is its mean move away from the gap at ±0.04 Å⁻¹, and a parabola has m/mₑ = 3.81 eV Å² × k² over that rise. These masses are the fitted series' at this one point, and the next section's average over all the warm carriers. A rise that is smaller than the fit's miss of 3.1 meV gives only a rough one.

| Along | Rise (meV) | Mass (mₑ) |
| --- | --- | --- |
| [0 0 1] | 0.70 | 8.7 |
| [1 0 0] | 0.60 | 10 |
| [0 1 0] | 0.50 | 12 |

The band at the electrons' edge, in eV from that edge, through k = (0, 0.444, 0.25):

| Distance (Å⁻¹) | Along [0 0 −1] | Along [−1 0 0] | Along [0 1 0] |
| --- | --- | --- | --- |
| −0.24 | 0.0045 | 0.0120 | 0.0120 |
| −0.22 | 0.0076 | 0.0144 | 0.0111 |
| −0.20 | 0.0116 | 0.0164 | 0.0103 |
| −0.18 | 0.0156 | 0.0176 | 0.0092 |
| −0.16 | 0.0186 | 0.0179 | 0.0077 |
| −0.14 | 0.0201 | 0.0170 | 0.0058 |
| −0.12 | 0.0195 | 0.0151 | 0.0040 |
| −0.10 | 0.0170 | 0.0123 | 0.0024 |
| −0.08 | 0.0131 | 0.0091 | 0.0014 |
| −0.06 | 0.0085 | 0.0057 | 0.0008 |
| −0.04 | 0.0042 | 0.0028 | 0.0004 |
| −0.02 | 0.0011 | 0.0007 | 0.0001 |
| 0.00 | 0.0000 | 0.0000 | 0.0000 |
| 0.02 | 0.0010 | 0.0007 | 0.0003 |
| 0.04 | 0.0040 | 0.0028 | 0.0012 |
| 0.06 | 0.0082 | 0.0057 | 0.0027 |
| 0.08 | 0.0127 | 0.0091 | 0.0045 |
| 0.10 | 0.0166 | 0.0123 | 0.0062 |
| 0.12 | 0.0191 | 0.0151 | 0.0078 |
| 0.14 | 0.0196 | 0.0170 | 0.0092 |
| 0.16 | 0.0181 | 0.0179 | 0.0105 |
| 0.18 | 0.0149 | 0.0176 | 0.0119 |
| 0.20 | 0.0109 | 0.0164 | 0.0131 |
| 0.22 | 0.0069 | 0.0144 | 0.0139 |
| 0.24 | 0.0037 | 0.0120 | 0.0140 |

Its rises and masses are found in the same way. A rise that is smaller than the fit's miss gives only a rough mass.

| Along | Rise (meV) | Mass (mₑ) |
| --- | --- | --- |
| [0 0 −1] | 4.10 | 1.5 |
| [−1 0 0] | 2.80 | 2.2 |
| [0 1 0] | 0.80 | 7.6 |

### Effective masses

The mass that counts for conduction averages over every valley and band that the carriers occupy. With one time τ between collisions, σ = ne²τ/m, so the calculated σ/τ and n give the tensor 1/m without any knowledge of τ.

For holes at 300 K, BoltzTraP2 returned these densities and conductivities, with σ/τ in 10¹⁶ S/(m s):

| Fermi level into the band (eV) | Holes per cm³ | xx | xy | xz | yy | yz | zz |
| --- | --- | --- | --- | --- | --- | --- | --- |
| −0.300 | 1.01×10¹⁶ | 0.0001 | 0.0000 | 0.0000 | 0.0009 | 0.0000 | 0.0009 |
| −0.280 | 2.19×10¹⁶ | 0.0001 | 0.0000 | −0.0001 | 0.0020 | 0.0000 | 0.0020 |
| −0.260 | 4.74×10¹⁶ | 0.0003 | 0.0000 | −0.0001 | 0.0042 | 0.0000 | 0.0043 |
| −0.240 | 1.03×10¹⁷ | 0.0006 | 0.0000 | −0.0003 | 0.0092 | 0.0000 | 0.0094 |
| −0.220 | 2.23×10¹⁷ | 0.0013 | 0.0000 | −0.0006 | 0.0199 | 0.0000 | 0.0203 |
| −0.200 | 4.82×10¹⁷ | 0.0029 | 0.0000 | −0.0013 | 0.0431 | 0.0000 | 0.0440 |
| −0.180 | 1.05×10¹⁸ | 0.0063 | 0.0000 | −0.0027 | 0.0934 | 0.0000 | 0.0954 |
| −0.160 | 2.26×10¹⁸ | 0.0137 | 0.0000 | −0.0059 | 0.2024 | 0.0000 | 0.2066 |
| −0.140 | 4.90×10¹⁸ | 0.0295 | 0.0000 | −0.0128 | 0.4381 | 0.0000 | 0.4471 |
| −0.120 | 1.06×10¹⁹ | 0.0636 | 0.0000 | −0.0276 | 0.9472 | 0.0000 | 0.9655 |
| −0.100 | 2.28×10¹⁹ | 0.1362 | 0.0000 | −0.0592 | 2.0417 | 0.0000 | 2.0764 |
| −0.080 | 4.89×10¹⁹ | 0.2874 | 0.0000 | −0.1250 | 4.3726 | 0.0000 | 4.4247 |

Between those rows, the 1.0×10¹⁷ holes per cm³ of a net doping of 10¹⁷ have this σ/τ, in the same unit:

```
    0.000604     0.000000    -0.000262
    0.000000     0.008936     0.000000
   -0.000262     0.000000     0.009127
```

Dividing by ne²/mₑ = 0.2818, also in that unit, gives 1/m in 1/mₑ:

```
    0.00214     0.00000    -0.00093
    0.00000     0.03171     0.00000
   -0.00093     0.00000     0.03239
```

Its principal masses are over 30 along [0 0 −1], over 30 along [−1 0 0] and over 30 along [0 −1 0]. The conductivity mass of grains side by side is their harmonic mean, 45.3 mₑ, which says only that the band is flat and its carriers are localised. The Fermi level lies 0.241 eV from the edge, inside the gap, where one parabolic band of free electrons would hold 2.27×10¹⁵ per cm³. The density-of-states mass is therefore (1.00×10¹⁷/2.27×10¹⁵)^(2/3) = 12.5 mₑ.

With four different tenths of the k-points left out of the fit, though never the two at the edges, the conductivity mass is 46.33, 46.09, 45.78 and 45.41. Its largest change, 1.0 mₑ, is taken as the error from the sampling.

For electrons at 300 K, BoltzTraP2 returned these densities and conductivities, with σ/τ in 10¹⁶ S/(m s):

| Fermi level into the band (eV) | Electrons per cm³ | xx | xy | xz | yy | yz | zz |
| --- | --- | --- | --- | --- | --- | --- | --- |
| −0.290 | 1.05×10¹⁶ | 0.0004 | 0.0000 | 0.0000 | 0.0020 | 0.0000 | 0.0025 |
| −0.270 | 2.28×10¹⁶ | 0.0009 | 0.0000 | −0.0001 | 0.0044 | 0.0000 | 0.0055 |
| −0.250 | 4.95×10¹⁶ | 0.0020 | 0.0000 | −0.0002 | 0.0096 | 0.0000 | 0.0119 |
| −0.230 | 1.07×10¹⁷ | 0.0043 | 0.0000 | −0.0004 | 0.0208 | 0.0000 | 0.0259 |
| −0.210 | 2.33×10¹⁷ | 0.0092 | 0.0000 | −0.0008 | 0.0450 | 0.0000 | 0.0560 |
| −0.190 | 5.04×10¹⁷ | 0.0200 | 0.0000 | −0.0018 | 0.0975 | 0.0000 | 0.1214 |
| −0.170 | 1.09×10¹⁸ | 0.0433 | 0.0000 | −0.0038 | 0.2112 | 0.0000 | 0.2631 |
| −0.150 | 2.37×10¹⁸ | 0.0938 | 0.0000 | −0.0082 | 0.4574 | 0.0000 | 0.5697 |
| −0.130 | 5.12×10¹⁸ | 0.2028 | 0.0000 | −0.0178 | 0.9891 | 0.0000 | 1.2319 |
| −0.110 | 1.11×10¹⁹ | 0.4370 | 0.0000 | −0.0382 | 2.1327 | 0.0000 | 2.6563 |
| −0.090 | 2.39×10¹⁹ | 0.9352 | 0.0000 | −0.0814 | 4.5712 | 0.0000 | 5.6934 |
| −0.070 | 5.12×10¹⁹ | 1.9726 | 0.0000 | −0.1700 | 9.6740 | 0.0000 | 12.0481 |

Between those rows, the 1.0×10¹⁷ electrons per cm³ of a net doping of 10¹⁷ have this σ/τ, in the same unit:

```
    0.003971     0.000000    -0.000349
    0.000000     0.019349     0.000000
   -0.000349     0.000000     0.024100
```

Dividing by ne²/mₑ = 0.2818, also in that unit, gives 1/m in 1/mₑ:

```
    0.01409     0.00000    -0.00124
    0.00000     0.06867     0.00000
   -0.00124     0.00000     0.08552
```

Its principal masses are 12 along [0 0 −1], 15 along [−1 0 0] and over 30 along [0 −1 0]. The conductivity mass of grains side by side is their harmonic mean, 17.8 mₑ. The Fermi level lies 0.232 eV from the edge, inside the gap, where one parabolic band of free electrons would hold 3.20×10¹⁵ per cm³. The density-of-states mass is therefore (1.00×10¹⁷/3.20×10¹⁵)^(2/3) = 9.92 mₑ.

With four different tenths of the k-points left out of the fit, though never the two at the edges, the conductivity mass is 17.85, 18.55, 18.06 and 18.03. Its largest change, 0.73 mₑ, is taken as the error from the sampling. BoltzTraP2's four fits and sums, for both carriers, took 34 s on 4 CPUs (AMD EPYC).

Hotter carriers reach further from the edge, where a band is no longer a parabola and other valleys begin:

| Carriers | T (K) | Lightest | Middle | Heaviest | Conductivity mass | Density-of-states mass |
| --- | --- | --- | --- | --- | --- | --- |
| holes | 300 | over 30 | over 30 | over 30 | over 30 | 12.5 |
| holes | 600 | over 30 | over 30 | over 30 | over 30 | 8.66 |
| holes | 900 | over 30 | over 30 | over 30 | over 30 | 7.02 |
| electrons | 300 | 11.7 | 14.6 | over 30 | 17.8 | 9.92 |
| electrons | 600 | 28.6 | over 30 | over 30 | over 30 | 9.37 |
| electrons | 900 | over 30 | over 30 | over 30 | over 30 | 8.41 |

### The undoped crystal

A band holds carriers as N = 2(m kT/2πħ²)^(3/2) levels at its edge would, with m the density-of-states mass above. Heat then excites nᵢ = √(N_c N_v) exp(−E_g/2kT) of each kind. The gap is 3.311 eV, as these bands have it, and is kept at its value for atoms at rest.

| T (K) | N_c (per cm³) | N_v (per cm³) | E_g/2kT | nᵢ (per cm³) | Fermi level above the valence top (eV) |
| --- | --- | --- | --- | --- | --- |
| 300 | 7.84×10²⁰ | 1.10×10²¹ | 64.03 | 1.44×10⁻⁷ | 1.660 |
| 600 | 2.03×10²¹ | 1.81×10²¹ | 32.02 | 2.39×10⁷ | 1.652 |
| 900 | 3.18×10²¹ | 2.43×10²¹ | 21.34 | 1.49×10¹² | 1.645 |

### Limits

A mass's error bar is its largest change when a tenth of the k-points is left out of the fit. That covers the sampling alone, and not the functional or the model. Two of the electrons' bands meet within 0.1 eV of the edge. The series rounds such a crossing, which can move the mass by more than its error bar. Any open shell's filling is the one in which the run settled, and wasn't compared with others. No Boltzmann mobility is given. Moments that heat has disordered would scatter the carriers and change their bands, which this calculation leaves out. Whether the crystal can be doped is a question for its defects.
